# Simulated properties of Mg2SbP3O12, polymorph S2

The nominal charges in Mg2SbP3O12 are Mg +2, Sb +5, P +5 and O -2. A structure search gave the polymorphs and their orderings their names. “The learned potential” is the interatomic potential of that search. Our DFT code, like VASP, is a plane-wave DFT code. These logs supplement a report on the compound, whose other calculations supply the inputs that aren't derived here.

S2, an ordered state, as relaxed in r²SCAN+rVV10 with no U, in fractional coordinates:
P1; a 4.897, b 8.330, c 11.933, α 82.9, β 89.9, γ 90.0
Mg 0.622 0.503 0.907
Mg 0.752 0.873 0.906
Mg 0.251 0.968 0.114
Mg 0.119 0.337 0.112
Sb 0.430 0.171 0.499
Sb 0.931 0.668 0.518
P 0.686 0.160 0.065
P 0.924 0.990 0.648
P 0.435 0.848 0.368
P 0.187 0.681 0.954
P 0.434 0.469 0.656
P 0.928 0.370 0.361
O 0.103 0.132 0.594
O 0.427 0.850 0.243
O 0.795 0.316 0.996
O 0.262 0.705 0.426
O 0.914 0.988 0.773
O 0.437 0.195 0.136
O 0.581 0.027 0.997
O 0.633 0.006 0.597
O 0.227 0.336 0.402
O 0.931 0.101 0.138
O 0.314 0.007 0.404
O 0.047 0.831 0.613
O 0.609 0.622 0.615
O 0.928 0.413 0.237
O 0.433 0.739 0.881
O 0.752 0.218 0.400
O 0.447 0.427 0.780
O 0.081 0.814 0.022
O 0.940 0.645 0.884
O 0.135 0.502 0.616
O 0.730 0.829 0.414
O 0.295 0.525 0.024
O 0.810 0.510 0.420
O 0.551 0.328 0.597
Mg has 5 O at 1.92–2.16 Å; Sb has 6 O at 1.95–1.98 Å; P has 4 O at 1.48–1.56 Å.
By those neighbours, the Mg polyhedra share corners and edges with one another and form sheets; no two Sb share an anion; no two P share an anion. All the bonds between cations and anions together form a three-dimensional network.

A calculation below may use another cell or other axes, or relax the structure again.

## Charges and bonding of Mg2SbP3O12 in polymorph S2

It is one ordered structure, in space group P1.

Bader's analysis divides space at the surfaces across which the electron density has no gradient, so that each nucleus has a basin. The basins were found in the density of all electrons, rebuilt from the projector-augmented waves, with the weights of Yu and Trinkle in critic2. The smooth valence density was then added up in them, since a grid can't resolve the cusps at the nuclei.

The cell has 36 atoms, and these vectors in Å, which fix the axes x, y and z and all fractional coordinates: a₁ = (4.8965, 0.0000, 0.0023); a₂ = (0.0060, 8.3304, 0.0045); a₃ = (0.0231, 1.4633, 11.8427). The density is that of r²SCAN+rVV10 in VASP at 600 eV, on a 4×2×2 mesh of k-points, and is tabulated on a grid of 90×144×200 points.

```
       N       E                     dE             d eps       ncg     rms          rms(c)
DAV:   1    -0.346451329663E+03   -0.34645E+03   -0.78165E+00  6560   0.190E+01    0.409E+00
DAV:   2    -0.346297064339E+03    0.15427E+00   -0.12556E+00  6440   0.914E+00    0.241E+00
DAV:   3    -0.346287587447E+03    0.94769E-02   -0.26448E-01  6616   0.358E+00    0.140E+00
DAV:   4    -0.346286436915E+03    0.11505E-02   -0.34408E-02  6456   0.156E+00    0.664E-01
DAV:   5    -0.346285534246E+03    0.90267E-03   -0.53421E-03  6472   0.681E-01    0.143E-01
DAV:   6    -0.346285228704E+03    0.30554E-03   -0.18303E-03  6144   0.358E-01    0.110E-01
DAV:   7    -0.346284988770E+03    0.23993E-03   -0.28013E-04  6232   0.180E-01    0.265E-02
DAV:   8    -0.346284844120E+03    0.14465E-03   -0.20564E-04  4480   0.222E-01    0.372E-02
DAV:   9    -0.346284836338E+03    0.77814E-05   -0.29182E-04  5816   0.920E-02    0.430E-02
DAV:  10    -0.346284842783E+03   -0.64445E-05   -0.35330E-05  3648   0.462E-02
   1 F= -.34628484E+03 E0= -.34628484E+03  d E =-.166738E-29
```

This is critic2's table, with the atoms in order of atomic number. Volumes are in bohr³, each of 0.14818 Å³. The last column has the valence electrons in each basin, and the columns cp, ncp and mult, which label the sites, aren't used. Nor are Pop and Lap, the sums of the whole density and its Laplacian, which the cusps spoil.

```
* Integrated atomic properties
# Integrable properties 1 to 4
# Id   cp   ncp   Name  Z   mult     Volume            Pop             Lap          electrons
  1    1    1      O    8   --   1.03738900E+02  9.48706515E+00 -1.12591701E-01  7.44308140E+00
  2    2    2      O    8   --   1.55731928E+02  9.52343409E+00  4.09174488E-03  7.51992467E+00
  3    3    3      O    8   --   1.35335416E+02  9.58711869E+00 -1.59887426E-01  7.57337413E+00
  4    4    4      O    8   --   1.00861441E+02  9.43346480E+00  1.39815222E-01  7.44039562E+00
  5    5    5      O    8   --   1.57466600E+02  9.52402840E+00  4.34265673E-02  7.51983425E+00
  6    6    6      O    8   --   1.17898111E+02  9.61991131E+00  1.38923444E-01  7.57609560E+00
  7    7    7      O    8   --   1.37523846E+02  9.60119563E+00  3.57255480E-01  7.57824307E+00
  8    8    8      O    8   --   1.02959304E+02  9.46496267E+00 -2.31240326E-02  7.44067075E+00
  9    9    9      O    8   --   1.05401802E+02  9.41962098E+00 -3.21226228E-02  7.44157376E+00
  10   10   10     O    8   --   1.21192028E+02  9.58211512E+00 -8.79418672E-02  7.57344252E+00
  11   11   11     O    8   --   1.01701895E+02  9.47541075E+00  1.07427418E-01  7.43433292E+00
  12   12   12     O    8   --   1.02184961E+02  9.41678832E+00  2.45662691E-02  7.42840210E+00
  13   13   13     O    8   --   1.00836126E+02  9.43815701E+00 -9.79855378E-02  7.43110874E+00
  14   14   14     O    8   --   1.53894077E+02  9.51783533E+00  1.10643631E-01  7.51914156E+00
  15   15   15     O    8   --   1.22317563E+02  9.59391533E+00 -6.58406472E-02  7.57383835E+00
  16   16   16     O    8   --   1.01488172E+02  9.43518808E+00 -7.01419536E-02  7.43125164E+00
  17   17   17     O    8   --   1.55608185E+02  9.54489052E+00  5.29188967E-01  7.52116321E+00
  18   18   18     O    8   --   1.37495565E+02  9.58992878E+00  3.44824055E-01  7.57856264E+00
  19   19   19     O    8   --   1.18542314E+02  9.60229567E+00 -1.95620912E-02  7.57610151E+00
  20   20   20     O    8   --   1.07155144E+02  9.45324543E+00 -1.69387210E-01  7.43885292E+00
  21   21   21     O    8   --   1.05485166E+02  9.44509737E+00  8.08662068E-02  7.43818877E+00
  22   22   22     O    8   --   1.35462070E+02  9.58179419E+00 -1.03103247E-01  7.57368360E+00
  23   23   23     O    8   --   1.01145332E+02  9.45972863E+00  2.50906960E-03  7.44190350E+00
  24   24   24     O    8   --   1.00782841E+02  9.43327434E+00  3.06526101E-02  7.44231940E+00
  25   25   25     Mg   12  --   3.49227427E+01  1.01284426E+01 -2.06035311E-03  2.99676558E-01
  26   26   26     Mg   12  --   3.51020798E+01  1.02032622E+01 -2.91101299E-03  2.99056238E-01
  27   27   27     Mg   12  --   3.52451638E+01  1.01747891E+01  1.52007311E-02  2.98629009E-01
  28   28   28     Mg   12  --   3.50803293E+01  1.01346246E+01  1.41621571E-02  2.99942965E-01
  29   29   29     P    15  --   2.03383834E+01  1.17940100E+01 -2.36928053E-01  1.24717458E+00
  30   30   30     P    15  --   2.02331073E+01  1.09721638E+01 -2.73370401E-02  1.21093785E+00
  31   31   31     P    15  --   2.02722208E+01  1.11496487E+01 -1.59700553E-01  1.21193173E+00
  32   32   32     P    15  --   2.03631453E+01  1.18213511E+01 -2.89357499E-01  1.24707950E+00
  33   33   33     P    15  --   2.02160241E+01  1.11280662E+01 -4.06534250E-01  1.21029812E+00
  34   34   34     P    15  --   2.01969859E+01  1.10154211E+01 -4.83775250E-02  1.21126397E+00
  35   35   35     Sb   51  --   5.76057339E+01  4.60547986E+01  4.31185996E-02  1.17619924E+01
  36   36   36     Sb   51  --   5.78550006E+01  4.65856406E+01  1.28222450E-01  1.17665314E+01
------------------------------------------------------------------------------------------------
  Sum                            3.25963970E+03  4.29392685E+02 -1.89140092E-11  2.12000001E+02
```

critic2 took 9.2 s, reading the grids included, with 16 threads (Intel(R) Xeon(R) Processor).

The basins hold 212.000 of the cell's 212 valence electrons, and fill 483.03 of its 483.03 Å³. An atom's charge is the valence count that the calculation gives it, less the electrons N in its basin. Its radius is that of a sphere of the basin's volume.

| Site | Atoms | Fractional position | Valence | N | Charge (e) | Volume (Å³) | Radius (Å) |
| --- | --- | --- | --- | --- | --- | --- | --- |
| Mg1 | 1 | 0.622 0.503 0.907 | 2 | 0.300 | +1.700 | 5.18 | 1.07 |
| Mg2 | 1 | 0.752 0.873 0.906 | 2 | 0.299 | +1.701 | 5.20 | 1.07 |
| Mg3 | 1 | 0.251 0.968 0.114 | 2 | 0.299 | +1.701 | 5.22 | 1.08 |
| Mg4 | 1 | 0.119 0.337 0.112 | 2 | 0.300 | +1.700 | 5.20 | 1.07 |
| Sb1 | 1 | 0.430 0.171 0.499 | 15 | 11.762 | +3.238 | 8.54 | 1.27 |
| Sb2 | 1 | 0.931 0.668 0.518 | 15 | 11.767 | +3.233 | 8.57 | 1.27 |
| P1 | 1 | 0.686 0.160 0.065 | 5 | 1.247 | +3.753 | 3.01 | 0.90 |
| P2 | 1 | 0.924 0.990 0.648 | 5 | 1.211 | +3.789 | 3.00 | 0.89 |
| P3 | 1 | 0.435 0.848 0.368 | 5 | 1.212 | +3.788 | 3.00 | 0.90 |
| P4 | 1 | 0.187 0.681 0.954 | 5 | 1.247 | +3.753 | 3.02 | 0.90 |
| P5 | 1 | 0.434 0.469 0.656 | 5 | 1.210 | +3.790 | 3.00 | 0.89 |
| P6 | 1 | 0.928 0.370 0.361 | 5 | 1.211 | +3.789 | 2.99 | 0.89 |
| O1 | 1 | 0.103 0.132 0.594 | 6 | 7.443 | -1.443 | 15.37 | 1.54 |
| O2 | 1 | 0.427 0.850 0.243 | 6 | 7.520 | -1.520 | 23.08 | 1.77 |
| O3 | 1 | 0.795 0.316 0.996 | 6 | 7.573 | -1.573 | 20.05 | 1.69 |
| O4 | 1 | 0.262 0.705 0.426 | 6 | 7.440 | -1.440 | 14.95 | 1.53 |
| O5 | 1 | 0.914 0.988 0.773 | 6 | 7.520 | -1.520 | 23.33 | 1.77 |
| O6 | 1 | 0.437 0.195 0.136 | 6 | 7.576 | -1.576 | 17.47 | 1.61 |
| O7 | 1 | 0.581 0.027 0.997 | 6 | 7.578 | -1.578 | 20.38 | 1.69 |
| O8 | 1 | 0.633 0.006 0.597 | 6 | 7.441 | -1.441 | 15.26 | 1.54 |
| O9 | 1 | 0.227 0.336 0.402 | 6 | 7.442 | -1.442 | 15.62 | 1.55 |
| O10 | 1 | 0.931 0.101 0.138 | 6 | 7.573 | -1.573 | 17.96 | 1.62 |
| O11 | 1 | 0.314 0.007 0.404 | 6 | 7.434 | -1.434 | 15.07 | 1.53 |
| O12 | 1 | 0.047 0.831 0.613 | 6 | 7.428 | -1.428 | 15.14 | 1.53 |
| O13 | 1 | 0.609 0.622 0.615 | 6 | 7.431 | -1.431 | 14.94 | 1.53 |
| O14 | 1 | 0.928 0.413 0.237 | 6 | 7.519 | -1.519 | 22.80 | 1.76 |
| O15 | 1 | 0.433 0.739 0.881 | 6 | 7.574 | -1.574 | 18.13 | 1.63 |
| O16 | 1 | 0.752 0.218 0.400 | 6 | 7.431 | -1.431 | 15.04 | 1.53 |
| O17 | 1 | 0.447 0.427 0.780 | 6 | 7.521 | -1.521 | 23.06 | 1.77 |
| O18 | 1 | 0.081 0.814 0.022 | 6 | 7.579 | -1.579 | 20.37 | 1.69 |
| O19 | 1 | 0.940 0.645 0.884 | 6 | 7.576 | -1.576 | 17.57 | 1.61 |
| O20 | 1 | 0.135 0.502 0.616 | 6 | 7.439 | -1.439 | 15.88 | 1.56 |
| O21 | 1 | 0.730 0.829 0.414 | 6 | 7.438 | -1.438 | 15.63 | 1.55 |
| O22 | 1 | 0.295 0.525 0.024 | 6 | 7.574 | -1.574 | 20.07 | 1.69 |
| O23 | 1 | 0.810 0.510 0.420 | 6 | 7.442 | -1.442 | 14.99 | 1.53 |
| O24 | 1 | 0.551 0.328 0.597 | 6 | 7.442 | -1.442 | 14.93 | 1.53 |

For an error bar the charges were found again in r²SCAN with lighter settings: 500 eV, a 2×1×1 mesh, a grid of 72×120×180 points and no rVV10.

```
* Integrated atomic properties
# Integrable properties 1 to 4
# Id   cp   ncp   Name  Z   mult     Volume            Pop             Lap          electrons
  1    1    1      O    8   --   1.02915142E+02  9.45106325E+00 -4.76051665E-02  7.43895481E+00
  2    2    2      O    8   --   1.56719767E+02  9.59430939E+00 -2.00832992E-01  7.51612372E+00
  3    3    3      O    8   --   1.35569509E+02  9.63927378E+00 -2.66415914E-02  7.57291268E+00
  4    4    4      O    8   --   1.00176440E+02  9.41100710E+00  3.18076709E-01  7.43646143E+00
  5    5    5      O    8   --   1.58733235E+02  9.54773373E+00  5.14122028E-02  7.51690696E+00
  6    6    6      O    8   --   1.17469574E+02  9.54513385E+00 -2.79065873E-02  7.57289010E+00
  7    7    7      O    8   --   1.37870998E+02  9.59801839E+00  7.09448543E-02  7.57830087E+00
  8    8    8      O    8   --   1.02433243E+02  9.40643797E+00  2.84227266E-02  7.43779568E+00
  9    9    9      O    8   --   1.04718038E+02  9.40132549E+00 -5.07422761E-01  7.43773861E+00
  10   10   10     O    8   --   1.20478198E+02  9.72936522E+00  2.95174779E-02  7.56970167E+00
  11   11   11     O    8   --   1.01664635E+02  9.41704478E+00  1.09204353E-01  7.43228562E+00
  12   12   12     O    8   --   1.02124779E+02  9.39955825E+00  5.83383072E-01  7.42605390E+00
  13   13   13     O    8   --   1.00470622E+02  9.42266295E+00 -3.92922017E-01  7.42688309E+00
  14   14   14     O    8   --   1.55339704E+02  9.50367147E+00 -4.98218842E-01  7.51618594E+00
  15   15   15     O    8   --   1.21661417E+02  9.58574852E+00  4.13349922E-02  7.56997023E+00
  16   16   16     O    8   --   1.01136858E+02  9.55429679E+00 -1.41157921E-01  7.42723470E+00
  17   17   17     O    8   --   1.57018121E+02  9.52797425E+00 -6.75306386E-01  7.51785273E+00
  18   18   18     O    8   --   1.37642733E+02  9.64813695E+00 -7.85345738E-02  7.57841018E+00
  19   19   19     O    8   --   1.17950008E+02  9.57620244E+00 -1.93445177E-01  7.57251685E+00
  20   20   20     O    8   --   1.06540180E+02  9.47851874E+00 -4.34593041E-01  7.43580199E+00
  21   21   21     O    8   --   1.05109587E+02  9.38675642E+00 -4.01816668E-02  7.43497971E+00
  22   22   22     O    8   --   1.35611050E+02  9.64578643E+00 -6.32499050E-03  7.57318008E+00
  23   23   23     O    8   --   1.01098513E+02  9.43596493E+00  3.53860133E-02  7.44076468E+00
  24   24   24     O    8   --   1.00649822E+02  9.40122527E+00  2.25389272E-01  7.44073707E+00
  25   25   25     Mg   12  --   3.49039518E+01  1.00761394E+01 -4.94901722E-02  2.99917158E-01
  26   26   26     Mg   12  --   3.51211876E+01  1.04681199E+01 -3.72185845E-02  2.99482726E-01
  27   27   27     Mg   12  --   3.52356671E+01  1.02492861E+01 -1.34279528E-01  2.98949060E-01
  28   28   28     Mg   12  --   3.50291363E+01  1.00604487E+01  1.41712672E-02  3.00065353E-01
  29   29   29     P    15  --   2.02949357E+01  1.10099843E+01 -8.45185318E-02  1.25491765E+00
  30   30   30     P    15  --   2.05246051E+01  1.08851838E+01 -8.57303775E-02  1.22418499E+00
  31   31   31     P    15  --   2.05572054E+01  1.10878348E+01  2.91917723E-01  1.22571787E+00
  32   32   32     P    15  --   2.03208348E+01  1.08659863E+01  4.67161730E-02  1.25508334E+00
  33   33   33     P    15  --   2.04959489E+01  1.13184440E+01  1.06295323E+00  1.22384744E+00
  34   34   34     P    15  --   2.04928909E+01  1.11948495E+01  1.19240158E+00  1.22477694E+00
  35   35   35     Sb   51  --   5.76521754E+01  4.60836746E+01 -1.08799607E-01  1.17594166E+01
  36   36   36     Sb   51  --   5.79089898E+01  4.88767826E+01 -3.30101131E-01  1.17630001E+01
------------------------------------------------------------------------------------------------
  Sum                            3.25963970E+03  4.30483951E+02 -5.64742697E-12  2.12000003E+02
```

critic2 took 5.7 s, reading the grids included, with 16 threads (AMD EPYC).

Then they were found with those settings in the hybrid HSE06.

```
       N       E                     dE             d eps       ncg     rms          rms(c)
DAV:   1    -0.308004617544E+03   -0.30800E+03   -0.25172E+00   744   0.102E+01    0.113E+00
DAV:   2    -0.308030207618E+03   -0.25590E-01   -0.22692E-01   920   0.334E+00    0.148E+00
DAV:   3    -0.308026347229E+03    0.38604E-02   -0.26063E-02   888   0.875E-01    0.124E+00
DAV:   4    -0.308025903753E+03    0.44348E-03   -0.63804E-03   792   0.467E-01    0.939E-01
DAV:   5    -0.308025749917E+03    0.15384E-03   -0.51356E-04   320   0.270E-01    0.701E-01
DAV:   6    -0.308025612862E+03    0.13706E-03   -0.30632E-04   336   0.338E-01    0.528E-01
DAV:   7    -0.308025535153E+03    0.77708E-04   -0.24975E-04   320   0.317E-01    0.395E-01
DAV:   8    -0.308025508916E+03    0.26237E-04   -0.34850E-04   296   0.332E-01    0.298E-01
DAV:   9    -0.308025500243E+03    0.86737E-05   -0.26883E-04   288   0.342E-01    0.222E-01
DAV:  10    -0.308025507735E+03   -0.74917E-05   -0.29099E-04   288   0.319E-01    0.168E-01
DAV:  11    -0.308025516634E+03   -0.88994E-05   -0.22144E-04   288   0.326E-01    0.125E-01
DAV:  12    -0.308025530259E+03   -0.13625E-04   -0.22364E-04   288   0.291E-01    0.952E-02
DAV:  13    -0.308025541862E+03   -0.11603E-04   -0.17775E-04   288   0.298E-01    0.706E-02
DAV:  14    -0.308025554585E+03   -0.12722E-04   -0.16954E-04   272   0.248E-01
   1 F= -.30802555E+03 E0= -.30802555E+03  d E =-.441142E-22
```

```
* Integrated atomic properties
# Integrable properties 1 to 4
# Id   cp   ncp   Name  Z   mult     Volume            Pop             Lap          electrons
  1    1    1      O    8   --   1.02818871E+02  9.44837019E+00 -4.64312425E-02  7.43675057E+00
  2    2    2      O    8   --   1.57026052E+02  9.59166945E+00 -2.12995605E-01  7.51382478E+00
  3    3    3      O    8   --   1.35443996E+02  9.63372415E+00 -2.59118532E-02  7.56684317E+00
  4    4    4      O    8   --   1.00054140E+02  9.40831598E+00  3.21772614E-01  7.43422555E+00
  5    5    5      O    8   --   1.59102225E+02  9.54503178E+00  2.88112523E-02  7.51453452E+00
  6    6    6      O    8   --   1.17202712E+02  9.53924526E+00 -8.81619736E-03  7.56657486E+00
  7    7    7      O    8   --   1.37698658E+02  9.59236417E+00  7.64100333E-02  7.57209832E+00
  8    8    8      O    8   --   1.02438654E+02  9.40379604E+00  2.92239013E-02  7.43562790E+00
  9    9    9      O    8   --   1.04772300E+02  9.39873409E+00 -5.02499024E-01  7.43562382E+00
  10   10   10     O    8   --   1.20258452E+02  9.72368351E+00  3.27305196E-02  7.56367278E+00
  11   11   11     O    8   --   1.01699867E+02  9.41470199E+00  8.56637606E-02  7.43040877E+00
  12   12   12     O    8   --   1.02147306E+02  9.39729732E+00  6.16167188E-01  7.42424721E+00
  13   13   13     O    8   --   1.00495870E+02  9.42037821E+00 -3.89336315E-01  7.42504687E+00
  14   14   14     O    8   --   1.55674732E+02  9.50101174E+00 -5.32520565E-01  7.51378296E+00
  15   15   15     O    8   --   1.21456334E+02  9.58008966E+00  3.88851649E-02  7.56391985E+00
  16   16   16     O    8   --   1.01134716E+02  9.55188759E+00 -1.38530329E-01  7.42533171E+00
  17   17   17     O    8   --   1.57347892E+02  9.52531383E+00 -6.87729614E-01  7.51546407E+00
  18   18   18     O    8   --   1.37435445E+02  9.64243191E+00 -6.86744063E-02  7.57218472E+00
  19   19   19     O    8   --   1.17703615E+02  9.57032027E+00 -2.25009985E-01  7.56622423E+00
  20   20   20     O    8   --   1.06567908E+02  9.47593254E+00 -4.46484061E-01  7.43372811E+00
  21   21   21     O    8   --   1.05147323E+02  9.38443988E+00 -3.90491785E-02  7.43313786E+00
  22   22   22     O    8   --   1.35474392E+02  9.64025953E+00 -5.91808037E-03  7.56713880E+00
  23   23   23     O    8   --   1.01026494E+02  9.43300556E+00  2.25929877E-02  7.43825357E+00
  24   24   24     O    8   --   1.00515464E+02  9.39837815E+00  2.27081284E-01  7.43832005E+00
  25   25   25     Mg   12  --   3.49938106E+01  1.00821431E+01 -4.52027232E-02  3.05289333E-01
  26   26   26     Mg   12  --   3.52029238E+01  1.04741088E+01 -3.07173364E-02  3.04835111E-01
  27   27   27     Mg   12  --   3.53182826E+01  1.02552443E+01 -1.28258672E-01  3.04277006E-01
  28   28   28     Mg   12  --   3.51198583E+01  1.00664716E+01  1.44446997E-02  3.05457414E-01
  29   29   29     P    15  --   2.03724220E+01  1.10242253E+01 -8.16580567E-02  1.26869127E+00
  30   30   30     P    15  --   2.05918171E+01  1.08982727E+01 -7.14328483E-02  1.23709961E+00
  31   31   31     P    15  --   2.06220708E+01  1.11008404E+01  2.92300362E-01  1.23855038E+00
  32   32   32     P    15  --   2.03978671E+01  1.08802256E+01  4.57797647E-02  1.26885678E+00
  33   33   33     P    15  --   2.05584047E+01  1.13314663E+01  1.07701477E+00  1.23667706E+00
  34   34   34     P    15  --   2.05576125E+01  1.12079390E+01  1.20046778E+00  1.23768214E+00
  35   35   35     Sb   51  --   5.75047478E+01  4.60748345E+01 -1.04737887E-01  1.17511060E+01
  36   36   36     Sb   51  --   5.77564680E+01  4.88679045E+01 -3.17432100E-01  1.17545154E+01
------------------------------------------------------------------------------------------------
  Sum                            3.25963970E+03  4.30484059E+02 -7.25258742E-12  2.12000003E+02
```

The error bar is the root of the sum of the squares of the two changes in each element's mean. It covers the settings and the choice between these two functionals, and not the choice of how to divide space.

| Element | First run (e) | Lighter settings (e) | HSE06 (e) | ± |
| --- | --- | --- | --- | --- |
| Mg | +1.701 | +1.700 | +1.695 | 0.005 |
| Sb | +3.236 | +3.239 | +3.247 | 0.009 |
| P | +3.777 | +3.765 | +3.752 | 0.018 |
| O | -1.497 | -1.495 | -1.491 | 0.004 |

Hirshfeld's rule divides space otherwise. It shares the density at each point among the atoms in proportion to their free, neutral densities, and usually gives smaller charges. Here it was applied to the smooth valence density of the first run.

```
* Integrated atomic properties
# Integrable properties 1 to 4
# Id   cp   ncp   Name  Z   mult     Volume            Pop             Lap          electrons
  1    1    1      O    8   --   6.30101319E+01  8.29605282E+00 -2.64434789E+00  6.23984492E+00
  2    2    2      O    8   --   8.02581891E+01  8.28726816E+00 -2.47741047E+00  6.26370576E+00
  3    3    3      O    8   --   6.58569516E+01  8.27986699E+00 -2.81823628E+00  6.24789447E+00
  4    4    4      O    8   --   6.16501747E+01  8.24540241E+00 -2.64255639E+00  6.24008510E+00
  5    5    5      O    8   --   8.05494072E+01  8.28728517E+00 -2.47685956E+00  6.26270930E+00
  6    6    6      O    8   --   6.27226832E+01  8.31601012E+00 -2.75456210E+00  6.25309387E+00
  7    7    7      O    8   --   6.58910035E+01  8.29047901E+00 -2.81785839E+00  6.24935429E+00
  8    8    8      O    8   --   6.21786940E+01  8.27520408E+00 -2.64060048E+00  6.23861886E+00
  9    9    9      O    8   --   6.27406253E+01  8.22565208E+00 -2.64767204E+00  6.23524134E+00
  10   10   10     O    8   --   6.42388918E+01  8.28203093E+00 -2.74025450E+00  6.25448254E+00
  11   11   11     O    8   --   6.20094812E+01  8.28629739E+00 -2.64858580E+00  6.23314198E+00
  12   12   12     O    8   --   6.31224086E+01  8.23290328E+00 -2.62058917E+00  6.23240387E+00
  13   13   13     O    8   --   6.17708893E+01  8.25274552E+00 -2.63818989E+00  6.23386565E+00
  14   14   14     O    8   --   7.99633518E+01  8.28300624E+00 -2.46738041E+00  6.26443370E+00
  15   15   15     O    8   --   6.45657980E+01  8.29274064E+00 -2.74320934E+00  6.25367227E+00
  16   16   16     O    8   --   6.28910206E+01  8.25123698E+00 -2.61692806E+00  6.23542526E+00
  17   17   17     O    8   --   8.00894619E+01  8.30818738E+00 -2.47649831E+00  6.26401277E+00
  18   18   18     O    8   --   6.58349165E+01  8.27852451E+00 -2.81888975E+00  6.24907160E+00
  19   19   19     O    8   --   6.29614704E+01  8.29771324E+00 -2.75302694E+00  6.25230889E+00
  20   20   20     O    8   --   6.43262818E+01  8.26301417E+00 -2.62876296E+00  6.23637251E+00
  21   21   21     O    8   --   6.37776535E+01  8.25734380E+00 -2.62172708E+00  6.23833716E+00
  22   22   22     O    8   --   6.59432478E+01  8.27424685E+00 -2.81716024E+00  6.24803967E+00
  23   23   23     O    8   --   6.17149664E+01  8.26846123E+00 -2.64242975E+00  6.23806540E+00
  24   24   24     O    8   --   6.14774013E+01  8.24267017E+00 -2.64171354E+00  6.23920629E+00
  25   25   25     Mg   12  --   1.55646948E+02  1.14237459E+01  3.60599458E+00  1.63622055E+00
  26   26   26     Mg   12  --   1.59650162E+02  1.14954684E+01  3.59906053E+00  1.63219335E+00
  27   27   27     Mg   12  --   1.58329129E+02  1.14671655E+01  3.60183019E+00  1.63167580E+00
  28   28   28     Mg   12  --   1.54873369E+02  1.14287284E+01  3.60140619E+00  1.63498756E+00
  29   29   29     P    15  --   1.13532561E+02  1.50763327E+01  5.81156867E+00  4.54371919E+00
  30   30   30     P    15  --   1.28194592E+02  1.42587688E+01  6.22814190E+00  4.53176604E+00
  31   31   31     P    15  --   1.27308567E+02  1.44349405E+01  6.22809221E+00  4.53120309E+00
  32   32   32     P    15  --   1.14082816E+02  1.51036327E+01  5.80202522E+00  4.54365526E+00
  33   33   33     P    15  --   1.27804988E+02  1.44139001E+01  6.23157661E+00  4.53014310E+00
  34   34   34     P    15  --   1.26747388E+02  1.43021710E+01  6.21784880E+00  4.53194738E+00
  35   35   35     Sb   51  --   1.52143605E+02  4.84446590E+01  6.43963519E+00  1.41757223E+01
  36   36   36     Sb   51  --   1.51780477E+02  4.89688288E+01  6.42826928E+00  1.41733798E+01
------------------------------------------------------------------------------------------------
  Sum                            3.25963970E+03  4.29392685E+02  1.79893433E-10  2.12000001E+02
```

critic2 took 18.2 s, reading the grids included, with 16 threads (Intel(R) Xeon(R) Processor).

| Element | Valence | Mean N | Hirshfeld charge (e) | Bader charge (e) |
| --- | --- | --- | --- | --- |
| Mg | 2 | 1.634 | +0.366 | +1.701 |
| Sb | 15 | 14.175 | +0.825 | +3.236 |
| P | 5 | 4.535 | +0.465 | +3.777 |
| O | 6 | 6.246 | -0.246 | -1.497 |

The nominal charges are oxidation states that were assumed with the composition, and not calculated, so they need not be this structure's. Against them the mean Bader charges are Mg +1.70 for +2 (85%), Sb +3.24 for +5 (65%), P +3.78 for +5 (76%) and O -1.50 for -2 (75%).

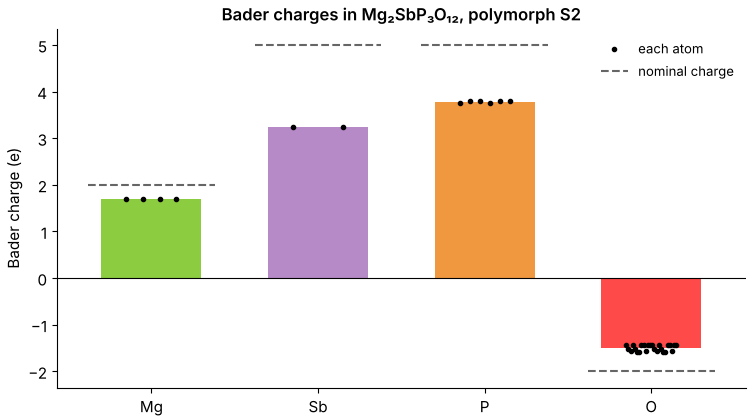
The Bader charge of each atom (dots) and each element's mean (bars), with the assumed nominal charges (dashed).

Neighbours are pairs with no third atom in the sphere that they span, and within 1.2 times either atom's nearest distance, with each distance scaled by the two covalent radii. A contact with under a fifth of the density of the densest one between the same elements is left out, as is one whose line dips twice. Along each pair's straight line the density of all electrons was interpolated, and its least value found. That lies close to the bond critical point of an unbent bond. It is low where closed shells touch, and higher where electrons are shared. Its place divides the distance into two radii.

| Pair | Distance (Å) | In the cell | Least density (e/Å³) | First radius (Å) | Second radius (Å) |
| --- | --- | --- | --- | --- | --- |
| P2–O5 | 1.483 | 1 | 1.704 | 0.61 | 0.87 |
| P3–O2 | 1.484 | 1 | 1.701 | 0.61 | 0.88 |
| P5–O17 | 1.484 | 1 | 1.703 | 0.61 | 0.88 |
| P6–O14 | 1.485 | 1 | 1.700 | 0.61 | 0.88 |
| P1–O10 | 1.528 | 1 | 1.544 | 0.61 | 0.92 |
| P4–O15 | 1.528 | 1 | 1.546 | 0.61 | 0.92 |
| P4–O19 | 1.528 | 1 | 1.543 | 0.61 | 0.92 |
| P1–O6 | 1.529 | 1 | 1.540 | 0.61 | 0.92 |
| P1–O7 | 1.544 | 1 | 1.487 | 0.62 | 0.93 |
| P4–O18 | 1.544 | 1 | 1.486 | 0.62 | 0.93 |
| P1–O3 | 1.545 | 1 | 1.484 | 0.62 | 0.93 |
| P4–O22 | 1.545 | 1 | 1.485 | 0.62 | 0.93 |
| P6–O23 | 1.546 | 1 | 1.440 | 0.62 | 0.93 |
| P2–O1 | 1.547 | 1 | 1.439 | 0.62 | 0.93 |
| P5–O24 | 1.548 | 1 | 1.430 | 0.62 | 0.93 |
| P3–O4 | 1.551 | 1 | 1.424 | 0.62 | 0.93 |
| P3–O21 | 1.553 | 1 | 1.422 | 0.62 | 0.93 |
| P5–O20 | 1.553 | 1 | 1.419 | 0.62 | 0.93 |
| P6–O16 | 1.555 | 1 | 1.419 | 0.62 | 0.93 |
| P2–O8 | 1.556 | 1 | 1.411 | 0.62 | 0.93 |
| P2–O12 | 1.557 | 1 | 1.410 | 0.62 | 0.93 |
| P6–O9 | 1.557 | 1 | 1.403 | 0.62 | 0.93 |
| P3–O11 | 1.559 | 1 | 1.402 | 0.62 | 0.94 |
| P5–O13 | 1.560 | 1 | 1.400 | 0.62 | 0.94 |
| Sb1–O24 | 1.954 | 1 | 0.866 | 1.00 | 0.96 |
| Sb1–O9 | 1.956 | 1 | 0.866 | 1.00 | 0.96 |
| Sb2–O23 | 1.956 | 1 | 0.861 | 1.00 | 0.96 |
| Sb1–O8 | 1.959 | 1 | 0.861 | 1.00 | 0.96 |
| Sb1–O11 | 1.960 | 1 | 0.854 | 1.00 | 0.96 |
| Sb2–O12 | 1.960 | 1 | 0.860 | 1.00 | 0.96 |
| Sb2–O4 | 1.960 | 1 | 0.854 | 1.00 | 0.96 |
| Sb2–O13 | 1.966 | 1 | 0.850 | 1.00 | 0.96 |
| Sb1–O1 | 1.969 | 1 | 0.834 | 1.00 | 0.96 |
| Sb2–O20 | 1.969 | 1 | 0.838 | 1.00 | 0.96 |
| Sb1–O16 | 1.972 | 1 | 0.835 | 1.01 | 0.97 |
| Sb2–O21 | 1.976 | 1 | 0.830 | 1.01 | 0.97 |
| Mg1–O17 | 1.921 | 1 | 0.382 | 0.85 | 1.08 |
| Mg2–O5 | 1.923 | 1 | 0.378 | 0.85 | 1.08 |
| Mg3–O2 | 1.928 | 1 | 0.374 | 0.85 | 1.08 |
| Mg4–O14 | 1.930 | 1 | 0.376 | 0.85 | 1.08 |
| Mg1–O19 | 1.954 | 1 | 0.354 | 0.86 | 1.09 |
| Mg4–O6 | 1.957 | 1 | 0.352 | 0.86 | 1.10 |
| Mg2–O15 | 1.958 | 1 | 0.352 | 0.86 | 1.10 |
| Mg3–O10 | 1.959 | 1 | 0.350 | 0.86 | 1.10 |
| Mg2–O7 | 1.966 | 1 | 0.346 | 0.87 | 1.10 |
| Mg4–O22 | 1.967 | 1 | 0.345 | 0.87 | 1.10 |
| Mg1–O3 | 1.968 | 1 | 0.345 | 0.87 | 1.10 |
| Mg3–O18 | 1.969 | 1 | 0.344 | 0.87 | 1.10 |
| Mg4–O3 | 2.130 | 1 | 0.236 | 0.92 | 1.21 |
| Mg1–O22 | 2.139 | 1 | 0.231 | 0.92 | 1.22 |
| Mg2–O18 | 2.149 | 1 | 0.225 | 0.92 | 1.22 |
| Mg3–O6 | 2.150 | 1 | 0.227 | 0.92 | 1.23 |
| Mg3–O7 | 2.150 | 1 | 0.225 | 0.92 | 1.23 |
| Mg2–O19 | 2.151 | 1 | 0.226 | 0.92 | 1.23 |
| Mg1–O15 | 2.159 | 1 | 0.222 | 0.93 | 1.23 |
| Mg4–O10 | 2.163 | 1 | 0.220 | 0.93 | 1.23 |

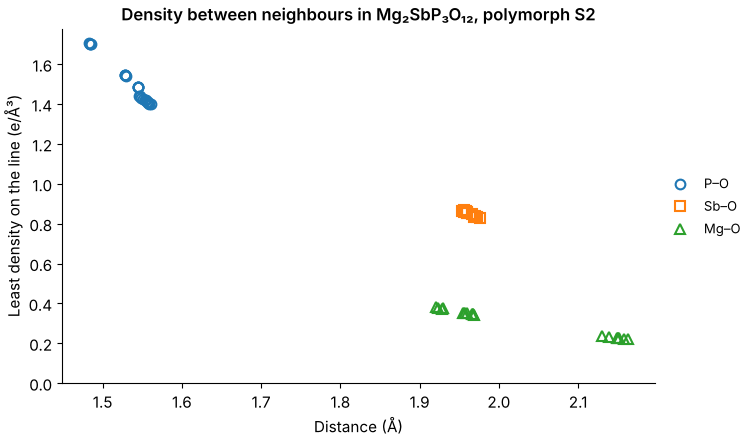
The least electron density on the straight line between each pair of neighbours, against their distance.

This is the density in e/Å³ along the densest contact of each pair of elements, against the share of the way from the first atom to the second.

| Share | P–O, 1.48 Å | Sb–O, 1.96 Å | Mg–O, 1.92 Å |
| --- | --- | --- | --- |
| 0.15 | 47 | 37.9 | 19.8 |
| 0.20 | 19.4 | 25 | 8.7 |
| 0.25 | 7.6 | 13.7 | 3.64 |
| 0.30 | 3.34 | 6.48 | 1.54 |
| 0.35 | 2 | 3.03 | 0.719 |
| 0.40 | 1.71 | 1.58 | 0.433 |
| 0.45 | 1.78 | 1.02 | 0.384 |
| 0.50 | 2.02 | 0.868 | 0.462 |
| 0.55 | 2.36 | 0.919 | 0.644 |
| 0.60 | 2.82 | 1.15 | 0.958 |
| 0.65 | 3.43 | 1.56 | 1.46 |
| 0.70 | 4.21 | 2.22 | 2.23 |
| 0.75 | 5.16 | 3.22 | 3.39 |
| 0.80 | 6.3 | 4.59 | 4.97 |
| 0.85 | 9.25 | 6.32 | 6.94 |

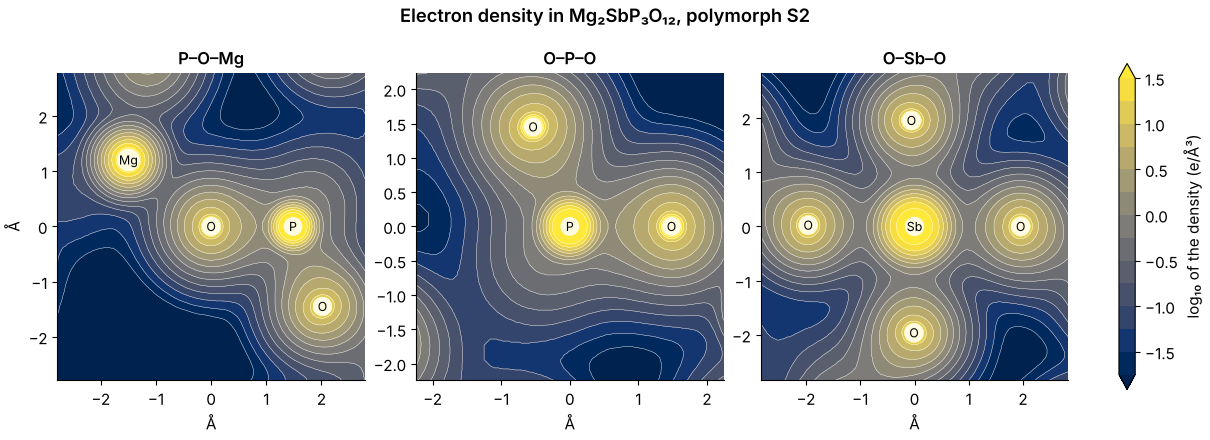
The density of all electrons in planes through P–O–Mg, O–P–O and O–Sb–O, with contours a quarter of a decade apart. Atoms within 0.35 Å of a plane are labelled.

The electron localisation function, ELF, is near 1 where electrons pair, 0.5 in a uniform gas, and near 0 between closed shells. It was found from the smooth valence orbitals on a grid of 30×50×72 points, so it is only qualitative near a nucleus, and means nothing inside the cores. These are its values along the same lines.

| Share | P–O | Sb–O | Mg–O |
| --- | --- | --- | --- |
| 0.25 | 0.30 | 0.04 | 0.09 |
| 0.30 | 0.48 | 0.11 | 0.22 |
| 0.35 | 0.65 | 0.20 | 0.40 |
| 0.40 | 0.76 | 0.26 | 0.57 |
| 0.45 | 0.81 | 0.30 | 0.69 |
| 0.50 | 0.83 | 0.36 | 0.77 |
| 0.55 | 0.84 | 0.50 | 0.82 |
| 0.60 | 0.83 | 0.68 | 0.86 |
| 0.65 | 0.81 | 0.79 | 0.87 |
| 0.70 | 0.75 | 0.82 | 0.87 |
| 0.75 | 0.65 | 0.80 | 0.85 |

| Pair | Mean ELF where the density is least |
| --- | --- |
| P–O | 0.79 |
| Sb–O | 0.38 |
| Mg–O | 0.60 |

Only the outer shell of Mg counts in this ELF, which raises it beside that element even where a bond is ionic. A high value there doesn't show covalent bonding.

Its maxima above 0.6 that lie over 0.45 Å from every nucleus mark bonding pairs, lone pairs, or the closed outer shell of an anion or a cation. One this close to a heavy atom can lie inside its core. In a void with almost no density the function is unreliable. Those over 0.5 Å beyond the nearest atom's covalent radius aren't listed. This is the highest beside each site.

| Nearest site | ELF | Fractional position | Distance (Å) | Next nearest | Its distance (Å) |
| --- | --- | --- | --- | --- | --- |
| O16 | 0.89 | 0.767 0.160 0.375 | 0.60 | P6 | 1.91 |
| O12 | 0.89 | 0.167 0.820 0.625 | 0.61 | P2 | 1.89 |
| O13 | 0.89 | 0.600 0.680 0.639 | 0.59 | P5 | 1.93 |
| O9 | 0.89 | 0.300 0.380 0.375 | 0.58 | P6 | 1.83 |
| O11 | 0.89 | 0.233 0.040 0.375 | 0.57 | P3 | 1.89 |
| O20 | 0.89 | 0.067 0.440 0.625 | 0.61 | P5 | 1.86 |
| O4 | 0.89 | 0.300 0.640 0.417 | 0.59 | P3 | 1.88 |
| O1 | 0.89 | 0.067 0.200 0.597 | 0.60 | P2 | 1.91 |
| O21 | 0.89 | 0.800 0.880 0.389 | 0.60 | P3 | 1.83 |
| O23 | 0.88 | 0.700 0.540 0.403 | 0.62 | P6 | 1.92 |
| O24 | 0.88 | 0.667 0.300 0.611 | 0.63 | P5 | 1.93 |
| O8 | 0.88 | 0.567 0.940 0.597 | 0.64 | P2 | 1.92 |
| O7 | 0.88 | 0.667 0.980 0.972 | 0.66 | Mg2 | 1.33 |
| O3 | 0.88 | 0.733 0.360 0.958 | 0.62 | Mg1 | 1.38 |
| O18 | 0.88 | 0.167 0.860 0.042 | 0.63 | Mg3 | 1.38 |
| O22 | 0.88 | 0.233 0.480 0.056 | 0.58 | Mg4 | 1.41 |
| O10 | 0.88 | 0.900 0.060 0.181 | 0.60 | P1 | 1.85 |
| O6 | 0.88 | 0.467 0.220 0.181 | 0.61 | P1 | 1.86 |
| O15 | 0.88 | 0.433 0.800 0.847 | 0.61 | Mg2 | 1.84 |
| O19 | 0.87 | 0.933 0.600 0.847 | 0.61 | Mg1 | 1.83 |
| O14 | 0.87 | 0.833 0.440 0.208 | 0.60 | P6 | 1.90 |
| O5 | 0.87 | 0.833 0.940 0.806 | 0.66 | Mg2 | 1.32 |
| O17 | 0.87 | 0.500 0.460 0.819 | 0.63 | Mg1 | 1.30 |
| O2 | 0.87 | 0.367 0.900 0.208 | 0.63 | Mg3 | 1.32 |

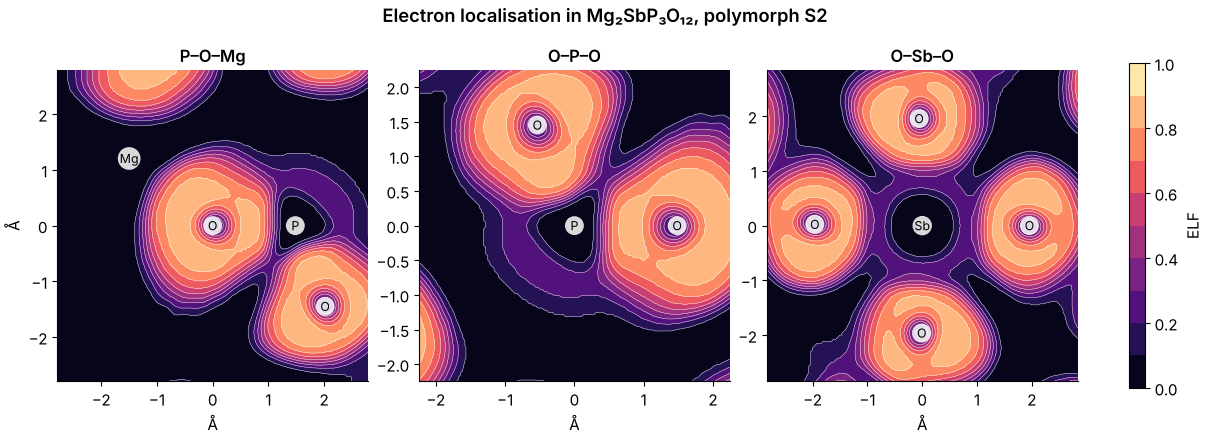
The electron localisation function of the valence electrons in planes through P–O–Mg, O–P–O and O–Sb–O. Atoms within 0.35 Å of a plane are labelled, and values inside their cores mean nothing. Any specks or ragged edges where the density is low are numerical noise.

VASP averages an electron's electrostatic energy in the smooth density over a small sphere round each nucleus. Between atoms of one element, a lower energy tends to bind the core electrons more tightly. It isn't a core level, which also feels exchange and correlation, and the true shape of the atom's own shells inside its sphere. So calculated core levels can split by more or less. These are VASP's values in eV, with the atoms in order of atomic number.

```
 average (electrostatic) potential at core
       1-122.1516       2-120.8845       3-121.0059       4-122.1567       5-120.8919
       6-120.7558       7-120.9975       8-122.1777       9-122.2047      10-120.7264
      11-122.2230      12-122.2190      13-122.1797      14-120.8513      15-120.7390
      16-122.1384      17-120.8464      18-121.0127      19-120.7605      20-122.1637
      21-122.1644      22-121.0165      23-122.1520      24-122.1317      25 -39.9053
      26 -39.9240      27 -39.9414      28 -39.9236      29-136.2774      30-137.2490
      31-137.2587      32-136.2814      33-137.2343      34-137.2275      35 -91.4512
      36 -91.4814
```

| Site | Energy at the core (eV) | Below the element's mean (eV) | Madelung potential of the Bader charges (V) | Of the nominal charges (V) |
| --- | --- | --- | --- | --- |
| Mg1 | -39.905 | -0.02 | -20.57 | -25.93 |
| Mg2 | -39.924 | 0.00 | -20.57 | -25.89 |
| Mg3 | -39.941 | +0.02 | -20.52 | -25.80 |
| Mg4 | -39.924 | 0.00 | -20.46 | -25.77 |
| Sb1 | -91.451 | -0.02 | -32.62 | -47.79 |
| Sb2 | -91.481 | +0.02 | -32.54 | -47.76 |
| P1 | -136.277 | -0.64 | -44.86 | -59.76 |
| P2 | -137.249 | +0.33 | -43.97 | -58.15 |
| P3 | -137.259 | +0.34 | -43.95 | -58.14 |
| P4 | -136.281 | -0.64 | -44.85 | -59.74 |
| P5 | -137.234 | +0.31 | -44.11 | -58.36 |
| P6 | -137.227 | +0.31 | -44.03 | -58.25 |
| O1 | -122.152 | +0.63 | +23.57 | +33.67 |
| O2 | -120.885 | -0.64 | +22.45 | +28.73 |
| O3 | -121.006 | -0.52 | +22.93 | +28.40 |
| O4 | -122.157 | +0.63 | +23.58 | +33.73 |
| O5 | -120.892 | -0.63 | +22.45 | +28.74 |
| O6 | -120.756 | -0.77 | +22.80 | +28.41 |
| O7 | -120.998 | -0.53 | +22.96 | +28.43 |
| O8 | -122.178 | +0.65 | +23.50 | +33.58 |
| O9 | -122.205 | +0.68 | +23.31 | +33.28 |
| O10 | -120.726 | -0.80 | +22.75 | +28.36 |
| O11 | -122.223 | +0.70 | +23.17 | +33.15 |
| O12 | -122.219 | +0.70 | +23.08 | +33.12 |
| O13 | -122.180 | +0.66 | +22.97 | +32.88 |
| O14 | -120.851 | -0.67 | +22.39 | +28.64 |
| O15 | -120.739 | -0.78 | +22.75 | +28.36 |
| O16 | -122.138 | +0.62 | +23.00 | +32.96 |
| O17 | -120.846 | -0.68 | +22.39 | +28.60 |
| O18 | -121.013 | -0.51 | +22.99 | +28.46 |
| O19 | -120.760 | -0.76 | +22.79 | +28.39 |
| O20 | -122.164 | +0.64 | +23.09 | +32.99 |
| O21 | -122.164 | +0.64 | +23.26 | +33.26 |
| O22 | -121.016 | -0.51 | +22.95 | +28.43 |
| O23 | -122.152 | +0.63 | +23.58 | +33.73 |
| O24 | -122.132 | +0.61 | +23.57 | +33.71 |

The Madelung potentials are Ewald sums over point charges at the other nuclei. A higher one binds electrons more tightly, but it leaves out the atom's own charge and the shapes of its neighbours, so it need not follow small shifts. Their energy, E = ½ Σ qV, is -30.29 eV per atom with the Bader charges and -54.59 with the nominal ones.

## Thermal expansion and heat capacity of polymorph S2

The phonons here are calculated in the learned interatomic potential that was used for the structure search.

A harmonic crystal doesn't expand. A real one does because its frequencies change with strain, so that straining it can lower the phonons' free energy at the cost of some elastic energy. Two routes are taken. The first expands to first order about the static structure, which gives every direction. The second finds the least of the free energy over several volumes, which also gives the bulk modulus against temperature, but it keeps the static shape of the cell at each volume. Neither includes the change of frequency that the phonons' own amplitudes bring.

### Polymorph S2

The structure (P1, 36 atoms) was taken from DFT and relaxed again in the learned potential, since phonons need a structure at rest in the forces that are used. Its volume went from 13.418 to 13.456 Å³ per atom, a change of 0.3%, and the furthest that an atom moved within the cell was 0.055 Å. The conventional cell is then a = 4.892, b = 8.336 and c = 11.967 Å, with α = 83.0°, β = 89.9° and γ = 90.0°.

The force constants come from moving each of the 36 atoms of the primitive cell by ±0.02 Å along three axes, in a supercell of 2628 atoms. On a mesh of 12×8×6 wave vectors, which avoids Γ, the frequencies reach 39.88 THz and average 15.68 THz. The lowest is 0.32 THz, so none is imaginary.

The mesh's modes are spread as follows, per atom of the crystal. Each mode is divided among the elements by their shares of its kinetic energy.

| Frequency (THz) | All | O | Mg | P | Sb |
| --- | --- | --- | --- | --- | --- |
| 0.00 to 1.33 | 0.0097 | 0.0041 | 0.0009 | 0.0020 | 0.0027 |
| 1.33 to 2.66 | 0.0942 | 0.0439 | 0.0090 | 0.0179 | 0.0233 |
| 2.66 to 3.99 | 0.1306 | 0.0649 | 0.0145 | 0.0248 | 0.0264 |
| 3.99 to 5.32 | 0.2055 | 0.1411 | 0.0213 | 0.0231 | 0.0200 |
| 5.32 to 6.65 | 0.2342 | 0.1798 | 0.0212 | 0.0203 | 0.0128 |
| 6.65 to 7.98 | 0.1990 | 0.1377 | 0.0233 | 0.0222 | 0.0158 |
| 7.98 to 9.31 | 0.2205 | 0.1264 | 0.0454 | 0.0241 | 0.0246 |
| 9.31 to 10.63 | 0.0984 | 0.0442 | 0.0433 | 0.0069 | 0.0040 |
| 10.63 to 11.96 | 0.1480 | 0.0791 | 0.0572 | 0.0073 | 0.0043 |
| 11.96 to 13.29 | 0.2587 | 0.1983 | 0.0297 | 0.0193 | 0.0114 |
| 13.29 to 14.62 | 0.1746 | 0.1286 | 0.0292 | 0.0093 | 0.0075 |
| 14.62 to 15.95 | 0.0443 | 0.0390 | 0.0032 | 0.0016 | 0.0004 |
| 15.95 to 17.28 | 0.1399 | 0.0912 | 0.0159 | 0.0320 | 0.0009 |
| 17.28 to 18.61 | 0.0910 | 0.0602 | 0.0099 | 0.0207 | 0.0003 |
| 18.61 to 19.94 | 0.1608 | 0.0994 | 0.0023 | 0.0536 | 0.0055 |
| 19.94 to 21.27 | 0.1239 | 0.0791 | 0.0051 | 0.0345 | 0.0054 |
| 27.92 to 29.25 | 0.0442 | 0.0306 | 0.0000 | 0.0135 | 0.0000 |
| 29.25 to 30.57 | 0.1158 | 0.0915 | 0.0005 | 0.0238 | 0.0001 |
| 30.57 to 31.90 | 0.1357 | 0.1117 | 0.0006 | 0.0229 | 0.0005 |
| 31.90 to 33.23 | 0.1271 | 0.0956 | 0.0005 | 0.0304 | 0.0005 |
| 33.23 to 34.56 | 0.0535 | 0.0337 | 0.0002 | 0.0196 | 0.0000 |
| 34.56 to 35.89 | 0.0777 | 0.0504 | 0.0001 | 0.0272 | 0.0001 |
| 35.89 to 37.22 | 0.0014 | 0.0009 | 0.0000 | 0.0005 | 0.0000 |
| 37.22 to 38.55 | 0.0938 | 0.0581 | 0.0001 | 0.0356 | 0.0000 |
| 38.55 to 39.88 | 0.0173 | 0.0104 | 0.0000 | 0.0068 | 0.0000 |

#### Heat capacity and entropy

With x = hν/kT, a mode adds k·x²eˣ/(eˣ − 1)² to the heat capacity, k[x/(eˣ − 1) − ln(1 − e⁻ˣ)] to the entropy, and hν/2 + kT ln(1 − e⁻ˣ) to the free energy. These are averaged over the mesh, and given per atom. The mean square frequency is 355.63 THz², which corresponds to a Debye temperature of (h/k)·√(5⟨ν²⟩/3) = 1168 K.

| T (K) | Free energy (meV) | Energy (meV) | Entropy (k) | Cv (k) | Cv (J/(g K)) |
| --- | --- | --- | --- | --- | --- |
| 0 | 97.25 | 97.25 | 0.0000 | 0.0000 | 0.0000 |
| 30 | 97.23 | 97.30 | 0.0278 | 0.0753 | 0.0248 |
| 40 | 97.19 | 97.40 | 0.0583 | 0.1432 | 0.0471 |
| 50 | 97.13 | 97.55 | 0.0988 | 0.2241 | 0.0737 |
| 75 | 96.78 | 98.28 | 0.2319 | 0.4507 | 0.1481 |
| 100 | 96.11 | 99.50 | 0.3931 | 0.6793 | 0.2233 |
| 125 | 95.07 | 101.19 | 0.5681 | 0.8939 | 0.2938 |
| 150 | 93.66 | 103.33 | 0.7486 | 1.0889 | 0.3579 |
| 200 | 89.65 | 108.76 | 1.1088 | 1.4180 | 0.4661 |
| 250 | 84.12 | 115.46 | 1.4543 | 1.6794 | 0.5521 |
| 300 | 77.15 | 123.16 | 1.7798 | 1.8900 | 0.6213 |
| 350 | 68.82 | 131.69 | 2.0845 | 2.0613 | 0.6776 |
| 400 | 59.21 | 140.88 | 2.3692 | 2.2012 | 0.7236 |
| 450 | 48.43 | 150.62 | 2.6353 | 2.3159 | 0.7613 |
| 500 | 36.53 | 160.81 | 2.8843 | 2.4101 | 0.7922 |
| 600 | 9.68 | 182.23 | 3.3371 | 2.5524 | 0.8390 |
| 700 | −20.84 | 204.67 | 3.7384 | 2.6515 | 0.8716 |
| 800 | −54.63 | 227.84 | 4.0974 | 2.7224 | 0.8949 |
| 900 | −91.35 | 251.54 | 4.4212 | 2.7744 | 0.9120 |
| 1000 | −130.74 | 275.62 | 4.7156 | 2.8135 | 0.9249 |

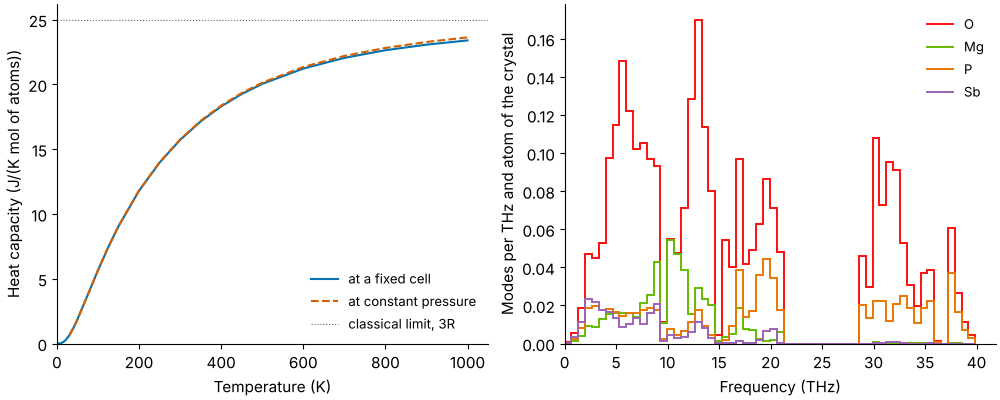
The lattice's heat capacity in S2 (left), and the density of the phonons from which it comes, divided among the elements by their shares of each mode's kinetic energy (right).

#### Stiffness

The cell was strained by ±0.6% in each of the six Voigt directions, with shears as engineering strains, and its atoms were relaxed each time. x, y and z are the Cartesian axes in which the conventional cell's unit vectors are a = (1.000, 0.000, 0.000), b = (0.001, 1.000, 0.000), c = (0.002, 0.122, 0.993). Stresses are in GPa, and positive in tension.

| Strain | xx | yy | zz | yz | xz | xy | Energy (meV/atom) | Largest shift (Å) |
| --- | --- | --- | --- | --- | --- | --- | --- | --- |
| +xx | 0.875 | 0.067 | 0.150 | −0.023 | 0.004 | −0.002 | 0.225 | 0.014 |
| −xx | −0.885 | −0.073 | −0.158 | 0.023 | −0.004 | 0.003 | 0.226 | 0.014 |
| +yy | 0.069 | 0.604 | 0.146 | 0.037 | 0.002 | 0.003 | 0.156 | 0.022 |
| −yy | −0.071 | −0.603 | −0.147 | −0.039 | −0.002 | −0.003 | 0.156 | 0.023 |
| +zz | 0.151 | 0.144 | 0.449 | 0.008 | 0.003 | 0.000 | 0.113 | 0.026 |
| −zz | −0.157 | −0.149 | −0.451 | −0.008 | −0.003 | 0.000 | 0.114 | 0.026 |
| +yz | −0.022 | 0.038 | 0.008 | 0.162 | 0.001 | −0.001 | 0.044 | 0.011 |
| −yz | 0.023 | −0.038 | −0.007 | −0.162 | 0.000 | 0.001 | 0.045 | 0.011 |
| +xz | 0.005 | 0.002 | 0.004 | 0.001 | 0.137 | −0.024 | 0.038 | 0.011 |
| −xz | −0.003 | −0.002 | −0.003 | −0.001 | −0.138 | 0.024 | 0.038 | 0.011 |
| +xy | −0.002 | 0.004 | 0.000 | −0.001 | −0.024 | 0.352 | 0.092 | 0.009 |
| −xy | 0.003 | −0.002 | 0.000 | 0.001 | 0.024 | −0.352 | 0.092 | 0.009 |

Each column of the stiffness is the difference between two such stresses over 0.012. So C₁₁ = (0.875 − (−0.885))/0.012 = 146.7 GPa. Making the matrix symmetric and giving it the relaxed structure's symmetry changes no entry by more than 0.1 GPa.

| C (GPa) | xx | yy | zz | yz | xz | xy |
| --- | --- | --- | --- | --- | --- | --- |
| xx | 146.7 | 11.6 | 25.7 | −3.8 | 0.7 | −0.4 |
| yy | 11.6 | 100.5 | 24.4 | 6.4 | 0.3 | 0.6 |
| zz | 25.7 | 24.4 | 75.1 | 1.3 | 0.6 | 0.0 |
| yz | −3.8 | 6.4 | 1.3 | 27.0 | 0.1 | −0.2 |
| xz | 0.7 | 0.3 | 0.6 | 0.1 | 22.9 | −4.0 |
| xy | −0.4 | 0.6 | 0.0 | −0.2 | −4.0 | 58.6 |

Its least eigenvalue is 22.5 GPa, so it resists every strain. Its inverse is the compliance S, and one over the sum of S's upper left nine entries is the static bulk modulus under even pressure, 47.1 GPa.

#### Grüneisen parameters

The force constants were calculated again in each of the twelve strained cells. A mode with eigenvector e and angular frequency ω then has γᵢ = −⟨e|∂D/∂εᵢ|e⟩/(2ω²) = −∂ln ω/∂εᵢ, where D is the dynamical matrix, and its volume parameter is the mean of γ along x, y and z. The optical modes at Γ are these. Modes within 0.005 THz share their mean. No separate long-range electric term is added to the phonons, so the splitting of longitudinal from transverse optical modes is missing at Γ and rough near it.

| Mode | THz | Mostly | γ xx | γ yy | γ zz | γ volume |
| --- | --- | --- | --- | --- | --- | --- |
| 4 | 1.72 | O 44% | 0.02 | −0.36 | −0.39 | −0.24 |
| 5 | 1.85 | O 47% | −0.66 | −1.24 | −0.90 | −0.94 |
| 6 | 2.59 | O 50% | 0.83 | 0.30 | −0.22 | 0.30 |
| 7 | 2.91 | Sb 40% | 0.70 | −0.38 | −0.19 | 0.05 |
| 8 | 3.41 | O 65% | 0.92 | 1.57 | 3.14 | 1.87 |
| 9 | 3.69 | O 51% | 0.19 | −0.20 | −0.02 | −0.01 |
| 10 | 3.79 | O 81% | −0.29 | 1.45 | 0.70 | 0.62 |
| 11 | 4.01 | O 58% | −1.04 | 0.78 | 0.05 | −0.07 |
| 12 | 4.10 | O 73% | 0.85 | 0.68 | −0.04 | 0.49 |
| 13 | 4.34 | O 72% | 1.14 | 0.78 | 0.61 | 0.84 |
| 14 | 4.55 | O 74% | 0.44 | 0.81 | 0.05 | 0.43 |
| 15 | 4.92 | O 43% | 0.07 | −0.05 | 0.12 | 0.05 |
| 16 | 5.10 | O 86% | −0.55 | 0.51 | −0.11 | −0.05 |
| 17 | 5.31 | O 90% | 0.65 | −0.63 | 0.75 | 0.25 |
| 18 | 5.42 | O 84% | −0.17 | 1.26 | 0.69 | 0.59 |
| 19 | 5.59 | O 88% | −0.61 | 1.31 | 0.16 | 0.29 |
| 20 | 5.83 | O 85% | 0.33 | −0.14 | 0.88 | 0.36 |
| 21 | 6.04 | O 95% | 1.40 | 0.84 | 3.48 | 1.91 |
| 22 | 6.16 | O 75% | 0.27 | 0.50 | 0.29 | 0.35 |
| 23 | 6.38 | O 60% | 0.11 | −0.01 | −0.04 | 0.02 |
| 24 | 6.56 | O 78% | 0.01 | 0.27 | 0.08 | 0.12 |
| 25 | 6.65 | O 72% | 0.11 | 0.58 | 0.22 | 0.30 |
| 26 | 6.89 | O 73% | 0.82 | 1.02 | 0.34 | 0.73 |
| 27 | 7.10 | O 71% | 0.26 | 0.70 | 0.14 | 0.36 |
| 28 | 7.33 | O 78% | 0.65 | 0.76 | 0.63 | 0.68 |
| 29 | 7.52 | O 60% | 0.00 | 0.79 | −0.04 | 0.25 |
| 30 | 7.57 | O 78% | 0.98 | 0.96 | 0.93 | 0.96 |
| 31 | 7.90 | O 81% | 0.55 | 0.58 | 0.34 | 0.49 |
| 32 | 8.22 | O 72% | 0.89 | 1.17 | 0.25 | 0.77 |
| 33 | 8.30 | O 61% | 0.22 | 0.16 | 0.35 | 0.24 |
| 34 | 8.35 | O 57% | 0.86 | 0.73 | 0.58 | 0.72 |
| 35 | 8.43 | O 51% | 1.27 | 0.90 | 0.84 | 1.00 |
| 36 | 8.60 | O 52% | 0.48 | 0.60 | 0.51 | 0.53 |
| 37 | 8.65 | O 50% | 0.44 | 0.65 | 0.51 | 0.53 |
| 38 | 8.80 | O 55% | 0.36 | 0.55 | 0.32 | 0.41 |
| 39 | 8.93 | Mg 49% | 1.34 | 0.86 | 1.08 | 1.09 |
| 40 | 9.04 | O 42% | 1.14 | 0.65 | 0.94 | 0.91 |
| 41 | 10.18 | O 49% | 1.16 | 0.95 | 1.54 | 1.22 |
| 42 | 10.38 | Mg 46% | 0.89 | 0.71 | 1.57 | 1.05 |
| 43 | 10.64 | Mg 60% | 1.46 | 0.86 | 1.17 | 1.16 |
| 44 | 10.89 | Mg 46% | −0.44 | 0.75 | 0.28 | 0.20 |
| 45 | 10.94 | O 62% | 0.10 | 0.61 | 0.52 | 0.41 |
| 46 | 11.06 | O 74% | 1.53 | 1.73 | 0.58 | 1.28 |
| 47 | 11.19 | Mg 64% | 0.21 | 0.73 | 0.92 | 0.62 |
| 48 | 11.83 | O 70% | 0.04 | 0.85 | 0.00 | 0.30 |
| 49 | 11.92 | O 58% | −0.04 | 0.78 | 0.08 | 0.27 |
| 50 | 12.10 | O 73% | 0.87 | 0.78 | 0.34 | 0.66 |
| 51 | 12.53 | O 86% | 0.57 | 0.41 | 0.07 | 0.35 |
| 52 | 12.65 | O 74% | 0.98 | 0.52 | 0.40 | 0.63 |
| 53 | 12.69 | O 89% | 0.99 | 0.44 | 0.24 | 0.56 |
| 54 | 12.78 | O 84% | 0.57 | 0.57 | 0.29 | 0.48 |
| 55 | 12.93 | O 76% | 1.06 | 0.70 | 0.42 | 0.73 |
| 56 | 13.00 | O 61% | 1.56 | 0.74 | 0.81 | 1.04 |
| 57 | 13.20 | O 72% | 0.76 | 0.49 | 0.38 | 0.55 |
| 58 | 13.29 | O 70% | 1.13 | 0.57 | 0.59 | 0.77 |
| 59 | 13.40 | O 61% | 1.25 | 0.64 | 0.64 | 0.84 |
| 60 | 13.50 | O 59% | 0.98 | 0.67 | 0.41 | 0.69 |
| 61 | 13.87 | O 75% | 0.95 | 0.73 | 0.67 | 0.78 |
| 62 | 14.06 | O 78% | 0.97 | 0.79 | 0.83 | 0.86 |
| 63 | 14.30 | O 84% | 0.83 | 0.90 | 0.78 | 0.84 |
| 64 | 14.50 | O 76% | 1.00 | 0.96 | 0.69 | 0.88 |
| 65 | 15.65 | O 94% | 0.21 | 0.41 | 0.63 | 0.42 |
| 66 | 16.41 | O 92% | 0.30 | 0.56 | 0.68 | 0.51 |
| 67 | 16.65 | O 57% | 0.60 | 0.40 | 0.64 | 0.54 |
| 68 | 16.80 | O 65% | 0.47 | 0.16 | 0.44 | 0.36 |
| 69 | 16.97 | O 77% | −0.19 | −0.12 | −0.09 | −0.13 |
| 70 | 17.00 | O 66% | 0.12 | −0.06 | 0.15 | 0.07 |
| 71 | 17.08 | O 56% | 0.61 | 0.36 | 0.54 | 0.50 |
| 72 | 17.22 | O 56% | 0.56 | 0.56 | 0.59 | 0.57 |
| 73 | 18.34 | O 75% | 1.06 | 0.35 | 0.36 | 0.59 |
| 74 | 18.73 | O 62% | 0.50 | 0.49 | 0.28 | 0.42 |
| 75 | 18.88 | O 65% | 0.82 | 0.38 | 0.31 | 0.50 |
| 76 | 18.95 | O 63% | 0.68 | 0.24 | 0.22 | 0.38 |
| 77 | 19.04 | O 62% | 0.19 | 0.59 | 0.16 | 0.31 |
| 78 | 19.34 | O 55% | 0.53 | 0.22 | 0.30 | 0.35 |
| 79 | 19.38 | O 54% | 0.23 | 0.55 | 0.35 | 0.38 |
| 80 | 19.66 | O 65% | 0.56 | 0.26 | 0.19 | 0.34 |
| 81 | 20.00 | O 59% | 0.30 | 0.47 | 0.28 | 0.35 |
| 82 | 20.35 | O 66% | 0.00 | 0.32 | 0.26 | 0.19 |
| 83 | 20.50 | O 61% | 0.43 | 0.47 | 0.26 | 0.38 |
| 84 | 20.88 | O 62% | 0.12 | 0.46 | 0.43 | 0.34 |
| 85 | 28.74 | O 69% | 0.21 | 0.19 | 0.20 | 0.20 |
| 86 | 28.85 | O 70% | 0.28 | 0.12 | 0.23 | 0.21 |
| 87 | 29.05 | O 69% | 0.13 | 0.15 | 0.10 | 0.13 |
| 88 | 30.37 | O 74% | 0.12 | 0.12 | 0.29 | 0.18 |
| 89 | 30.41 | O 84% | 0.23 | 0.15 | 0.16 | 0.18 |
| 90 | 30.43 | O 84% | 0.19 | 0.12 | 0.12 | 0.14 |
| 91 | 30.71 | O 75% | 0.03 | 0.06 | 0.01 | 0.03 |
| 92 | 30.76 | O 92% | 0.25 | 0.23 | 0.10 | 0.19 |
| 93 | 30.92 | O 70% | 0.22 | 0.18 | 0.21 | 0.20 |
| 94 | 31.57 | O 91% | 0.11 | 0.10 | 0.23 | 0.15 |
| 95 | 31.68 | O 59% | 0.29 | 0.13 | 0.05 | 0.16 |
| 96 | 31.95 | O 90% | 0.11 | 0.11 | 0.14 | 0.12 |
| 97 | 32.09 | O 91% | 0.12 | 0.07 | 0.12 | 0.11 |
| 98 | 32.57 | O 98% | −0.01 | 0.02 | 0.16 | 0.06 |
| 99 | 33.03 | O 67% | 1.13 | 0.24 | 0.05 | 0.47 |
| 100 | 33.47 | O 58% | 0.95 | 0.17 | 0.27 | 0.46 |
| 101 | 33.61 | O 70% | 0.80 | 0.18 | 0.06 | 0.35 |
| 102 | 33.91 | O 57% | 0.67 | 0.24 | 0.24 | 0.38 |
| 103 | 34.00 | O 59% | 0.07 | 0.18 | −0.01 | 0.08 |
| 104 | 35.21 | O 71% | 0.12 | −0.03 | 0.22 | 0.10 |
| 105 | 37.42 | O 63% | 0.16 | 0.00 | 0.17 | 0.11 |
| 106 | 37.67 | O 62% | 0.19 | 0.03 | 0.23 | 0.15 |
| 107 | 37.92 | O 61% | 0.20 | 0.08 | 0.15 | 0.14 |
| 108 | 39.60 | O 60% | 0.18 | 0.08 | 0.13 | 0.13 |

Over the whole mesh, with the branches numbered by frequency at each wave vector:

| Branch | Range (THz) | Mean γ | Its standard deviation | Heat capacity at 300 K (k) | Mostly |
| --- | --- | --- | --- | --- | --- |
| 1 | 0.32 to 2.37 | −0.24 | 0.35 | 0.993 | O 46% |
| 2 | 0.42 to 2.52 | −0.31 | 0.23 | 0.991 | O 47% |
| 3 | 0.71 to 2.99 | −0.20 | 0.24 | 0.988 | O 48% |
| 4 | 1.53 to 3.11 | −0.30 | 0.20 | 0.986 | O 48% |
| 5 | 1.74 to 3.69 | −0.15 | 0.19 | 0.983 | O 44% |
| 6 | 2.27 to 4.05 | −0.13 | 0.18 | 0.978 | O 46% |
| 7 | 2.68 to 4.15 | −0.16 | 0.25 | 0.975 | O 49% |
| 8 | 2.89 to 4.24 | −0.13 | 0.35 | 0.971 | O 53% |
| 9 | 3.15 to 4.38 | 0.17 | 0.50 | 0.967 | O 62% |
| 10 | 3.68 to 4.58 | 0.07 | 0.25 | 0.963 | O 61% |
| 11 | 3.94 to 4.71 | 0.15 | 0.26 | 0.960 | O 67% |
| 12 | 4.08 to 4.83 | 0.24 | 0.32 | 0.957 | O 66% |
| 13 | 4.31 to 5.07 | 0.39 | 0.33 | 0.954 | O 70% |
| 14 | 4.55 to 5.25 | 0.30 | 0.21 | 0.950 | O 69% |
| 15 | 4.69 to 5.36 | 0.36 | 0.22 | 0.947 | O 71% |
| 16 | 4.93 to 5.49 | 0.31 | 0.19 | 0.943 | O 77% |
| 17 | 5.10 to 5.66 | 0.37 | 0.24 | 0.940 | O 78% |
| 18 | 5.23 to 5.79 | 0.44 | 0.23 | 0.936 | O 78% |
| 19 | 5.47 to 5.97 | 0.46 | 0.26 | 0.933 | O 80% |
| 20 | 5.57 to 6.13 | 0.58 | 0.26 | 0.930 | O 79% |
| 21 | 5.70 to 6.40 | 0.68 | 0.32 | 0.926 | O 79% |
| 22 | 5.90 to 6.45 | 0.66 | 0.27 | 0.923 | O 77% |
| 23 | 6.06 to 6.59 | 0.53 | 0.19 | 0.920 | O 75% |
| 24 | 6.34 to 6.77 | 0.55 | 0.21 | 0.914 | O 73% |
| 25 | 6.47 to 6.90 | 0.54 | 0.21 | 0.910 | O 71% |
| 26 | 6.67 to 7.12 | 0.50 | 0.17 | 0.905 | O 71% |
| 27 | 6.90 to 7.29 | 0.51 | 0.22 | 0.899 | O 69% |
| 28 | 6.99 to 7.47 | 0.56 | 0.21 | 0.895 | O 70% |
| 29 | 7.11 to 7.73 | 0.47 | 0.17 | 0.890 | O 70% |
| 30 | 7.36 to 7.85 | 0.46 | 0.17 | 0.886 | O 70% |
| 31 | 7.55 to 8.29 | 0.46 | 0.16 | 0.879 | O 65% |
| 32 | 7.69 to 8.39 | 0.53 | 0.14 | 0.874 | O 65% |
| 33 | 7.91 to 8.45 | 0.56 | 0.20 | 0.869 | O 63% |
| 34 | 8.03 to 8.55 | 0.56 | 0.23 | 0.865 | O 63% |
| 35 | 8.30 to 8.73 | 0.52 | 0.23 | 0.858 | O 59% |
| 36 | 8.50 to 8.84 | 0.51 | 0.17 | 0.854 | O 57% |
| 37 | 8.67 to 9.01 | 0.55 | 0.23 | 0.850 | O 59% |
| 38 | 8.79 to 9.16 | 0.90 | 0.40 | 0.844 | O 51% |
| 39 | 8.93 to 9.34 | 1.03 | 0.34 | 0.839 | O 48% |
| 40 | 9.07 to 9.77 | 1.04 | 0.29 | 0.831 | O 47% |
| 41 | 9.99 to 10.39 | 0.96 | 0.13 | 0.805 | O 47% |
| 42 | 10.16 to 10.72 | 0.88 | 0.15 | 0.798 | Mg 46% |
| 43 | 10.29 to 10.75 | 0.77 | 0.14 | 0.793 | Mg 52% |
| 44 | 10.50 to 11.02 | 0.66 | 0.10 | 0.786 | Mg 47% |
| 45 | 10.81 to 11.19 | 0.64 | 0.09 | 0.777 | O 48% |
| 46 | 11.11 to 11.55 | 0.58 | 0.12 | 0.765 | O 51% |
| 47 | 11.17 to 11.88 | 0.48 | 0.13 | 0.755 | O 59% |
| 48 | 11.61 to 11.96 | 0.41 | 0.10 | 0.748 | O 63% |
| 49 | 11.89 to 12.12 | 0.45 | 0.10 | 0.742 | O 71% |
| 50 | 12.02 to 12.47 | 0.57 | 0.10 | 0.732 | O 81% |
| 51 | 12.23 to 12.58 | 0.57 | 0.11 | 0.726 | O 83% |
| 52 | 12.47 to 12.68 | 0.63 | 0.11 | 0.722 | O 82% |
| 53 | 12.56 to 12.76 | 0.60 | 0.15 | 0.718 | O 80% |
| 54 | 12.69 to 12.88 | 0.65 | 0.19 | 0.714 | O 78% |
| 55 | 12.82 to 13.06 | 0.71 | 0.12 | 0.709 | O 74% |
| 56 | 12.91 to 13.15 | 0.75 | 0.15 | 0.704 | O 72% |
| 57 | 13.06 to 13.32 | 0.73 | 0.15 | 0.700 | O 71% |
| 58 | 13.19 to 13.40 | 0.80 | 0.14 | 0.695 | O 70% |
| 59 | 13.27 to 13.60 | 0.72 | 0.10 | 0.690 | O 73% |
| 60 | 13.46 to 13.73 | 0.77 | 0.07 | 0.684 | O 73% |
| 61 | 13.66 to 14.00 | 0.86 | 0.09 | 0.676 | O 74% |
| 62 | 13.79 to 14.24 | 0.85 | 0.05 | 0.669 | O 77% |
| 63 | 14.01 to 14.68 | 0.86 | 0.05 | 0.661 | O 74% |
| 64 | 14.19 to 15.05 | 0.85 | 0.06 | 0.654 | O 70% |
| 65 | 15.62 to 15.88 | 0.35 | 0.03 | 0.605 | O 91% |
| 66 | 15.68 to 16.41 | 0.39 | 0.04 | 0.595 | O 90% |
| 67 | 16.52 to 16.77 | 0.49 | 0.03 | 0.573 | O 59% |
| 68 | 16.55 to 16.87 | 0.45 | 0.03 | 0.569 | O 61% |
| 69 | 16.68 to 17.02 | 0.42 | 0.09 | 0.565 | O 61% |
| 70 | 16.75 to 17.15 | 0.37 | 0.14 | 0.560 | O 64% |
| 71 | 17.08 to 17.69 | 0.12 | 0.07 | 0.544 | O 66% |
| 72 | 17.20 to 17.73 | 0.16 | 0.12 | 0.541 | O 65% |
| 73 | 18.21 to 18.60 | 0.58 | 0.02 | 0.510 | O 68% |
| 74 | 18.42 to 18.78 | 0.56 | 0.03 | 0.503 | O 65% |
| 75 | 18.70 to 19.03 | 0.37 | 0.03 | 0.492 | O 61% |
| 76 | 18.79 to 19.11 | 0.33 | 0.02 | 0.488 | O 60% |
| 77 | 19.03 to 19.61 | 0.35 | 0.02 | 0.475 | O 62% |
| 78 | 19.35 to 19.85 | 0.35 | 0.02 | 0.467 | O 62% |
| 79 | 19.43 to 19.93 | 0.36 | 0.02 | 0.462 | O 63% |
| 80 | 19.65 to 20.10 | 0.36 | 0.03 | 0.456 | O 62% |
| 81 | 19.92 to 20.31 | 0.37 | 0.03 | 0.450 | O 62% |
| 82 | 20.05 to 20.57 | 0.34 | 0.04 | 0.442 | O 61% |
| 83 | 20.41 to 20.85 | 0.30 | 0.04 | 0.431 | O 68% |
| 84 | 20.70 to 20.97 | 0.34 | 0.02 | 0.425 | O 65% |
| 85 | 28.74 to 29.30 | 0.18 | 0.03 | 0.214 | O 69% |
| 86 | 28.84 to 29.71 | 0.18 | 0.04 | 0.207 | O 69% |
| 87 | 29.07 to 30.33 | 0.13 | 0.03 | 0.197 | O 71% |
| 88 | 29.91 to 30.46 | 0.15 | 0.03 | 0.189 | O 76% |
| 89 | 30.38 to 30.51 | 0.19 | 0.01 | 0.185 | O 90% |
| 90 | 30.46 to 30.69 | 0.18 | 0.03 | 0.183 | O 82% |
| 91 | 30.56 to 30.76 | 0.21 | 0.04 | 0.181 | O 80% |
| 92 | 30.74 to 30.94 | 0.15 | 0.04 | 0.178 | O 72% |
| 93 | 30.98 to 31.69 | 0.10 | 0.04 | 0.166 | O 91% |
| 94 | 31.55 to 31.85 | 0.13 | 0.05 | 0.163 | O 87% |
| 95 | 31.70 to 31.98 | 0.14 | 0.03 | 0.161 | O 86% |
| 96 | 31.91 to 32.15 | 0.16 | 0.07 | 0.158 | O 84% |
| 97 | 32.01 to 32.89 | 0.20 | 0.10 | 0.154 | O 80% |
| 98 | 32.13 to 33.12 | 0.37 | 0.10 | 0.150 | O 72% |
| 99 | 32.71 to 33.35 | 0.25 | 0.08 | 0.145 | O 65% |
| 100 | 32.77 to 33.67 | 0.21 | 0.10 | 0.139 | O 61% |
| 101 | 33.66 to 35.01 | 0.17 | 0.08 | 0.126 | O 66% |
| 102 | 33.85 to 35.26 | 0.22 | 0.09 | 0.121 | O 64% |
| 103 | 34.04 to 35.77 | 0.25 | 0.08 | 0.114 | O 64% |
| 104 | 34.80 to 36.41 | 0.25 | 0.08 | 0.110 | O 64% |
| 105 | 37.35 to 37.99 | 0.12 | 0.00 | 0.090 | O 62% |
| 106 | 37.51 to 38.26 | 0.14 | 0.01 | 0.088 | O 62% |
| 107 | 37.62 to 39.66 | 0.14 | 0.01 | 0.084 | O 61% |
| 108 | 37.78 to 39.88 | 0.14 | 0.01 | 0.080 | O 61% |

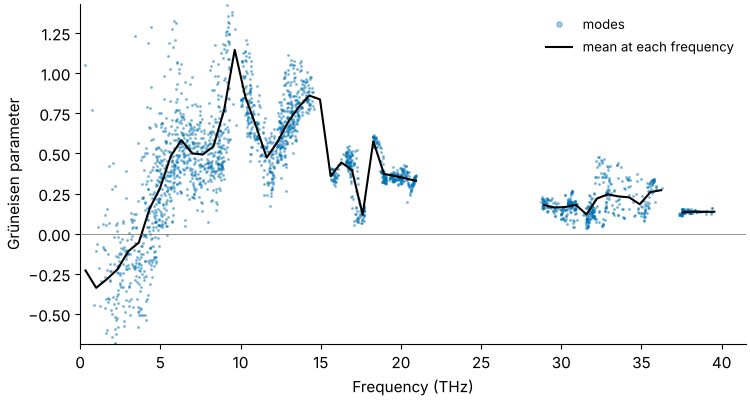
The volume Grüneisen parameters of 2,500 modes of S2 picked at random from the mesh, of which 20 lie outside the plot. A positive one softens as the crystal swells. Modes with a negative one hold 11.8% of the heat capacity at 300 K.

#### Expansion to first order

Warming at a fixed cell builds up a thermal pressure, positive in compression, whose slope with temperature is Σ c·γᵢ/V over the modes, where c is a mode's heat capacity. Letting the cell yield turns that into α = S·Σ c·γ/V. At 300 K, Cv = 1.8900 k per atom and V = 13.456 Å³ per atom, so Cv/V = 1.9393 MPa/K.

| Direction | γ, weighted by heat capacity | Thermal pressure's slope (MPa/K) | α (10⁻⁶/K) |
| --- | --- | --- | --- |
| xx | 0.387 | 0.750 | 3.30 |
| yy | 0.497 | 0.964 | 7.60 |
| zz | 0.403 | 0.782 | 6.84 |
| yz | 0.011 | 0.022 | −0.84 |
| xz | −0.005 | −0.010 | −0.78 |
| xy | 0.006 | 0.011 | 0.08 |

The first three add up to a volume coefficient of 17.7×10⁻⁶/K, and the shears are engineering strains. The tensor's principal values are 3.3, 6.7, 7.8×10⁻⁶/K. Zero-point motion alone swells the static cell by 0.84% in volume. The heat capacity at constant pressure adds T·V·α·C·α, which is 0.0044 k per atom at 300 K.

| T (K) | γ = αBV/Cv | α along a (10⁻⁶/K) | along b | along c | α volume | Volume over the static one (%) | Cp (J/(K mol of atoms)) |
| --- | --- | --- | --- | --- | --- | --- | --- |
| 30 | −0.096 | −0.28 | 0.10 | 0.02 | −0.16 | 0.837 | 0.626 |
| 40 | −0.002 | −0.45 | 0.29 | 0.15 | −0.01 | 0.837 | 1.191 |
| 50 | 0.079 | −0.55 | 0.56 | 0.36 | 0.39 | 0.837 | 1.863 |
| 75 | 0.223 | −0.45 | 1.46 | 1.15 | 2.19 | 0.840 | 3.747 |
| 100 | 0.309 | −0.04 | 2.48 | 2.09 | 4.57 | 0.849 | 5.649 |
| 125 | 0.361 | 0.49 | 3.49 | 3.00 | 7.03 | 0.863 | 7.435 |
| 150 | 0.392 | 1.03 | 4.40 | 3.82 | 9.30 | 0.884 | 9.059 |
| 200 | 0.422 | 1.98 | 5.85 | 5.12 | 13.03 | 0.940 | 11.804 |
| 250 | 0.431 | 2.73 | 6.87 | 6.06 | 15.75 | 1.012 | 13.988 |
| 300 | 0.431 | 3.29 | 7.60 | 6.75 | 17.74 | 1.096 | 15.751 |
| 350 | 0.428 | 3.73 | 8.13 | 7.25 | 19.21 | 1.189 | 17.189 |
| 400 | 0.424 | 4.08 | 8.52 | 7.64 | 20.33 | 1.288 | 18.366 |
| 450 | 0.420 | 4.35 | 8.81 | 7.94 | 21.20 | 1.392 | 19.334 |
| 500 | 0.417 | 4.57 | 9.04 | 8.17 | 21.87 | 1.499 | 20.131 |
| 600 | 0.411 | 4.89 | 9.36 | 8.51 | 22.85 | 1.723 | 21.343 |
| 700 | 0.407 | 5.10 | 9.56 | 8.74 | 23.50 | 1.955 | 22.196 |
| 800 | 0.404 | 5.26 | 9.70 | 8.90 | 23.95 | 2.193 | 22.813 |
| 900 | 0.402 | 5.37 | 9.80 | 9.01 | 24.28 | 2.434 | 23.273 |
| 1000 | 0.400 | 5.45 | 9.87 | 9.10 | 24.52 | 2.678 | 23.625 |

Under 30 K the mesh is too coarse for the few modes that count.

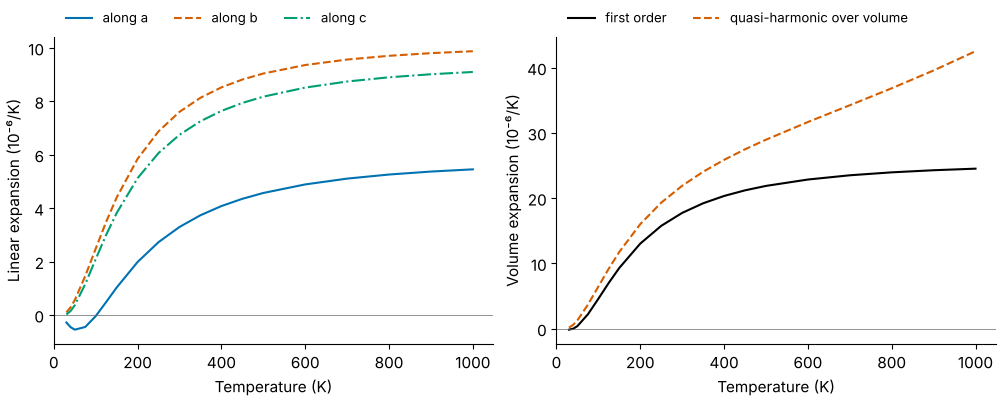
The coefficients of thermal expansion of S2, along the conventional cell's axes to first order (left) and of its volume (right). The quasi-harmonic curve ends where its least free energy leaves the volumes in the fit, or at 1,000 K.

#### The quasi-harmonic approximation over volume

At each of these volumes the cell's shape and the atoms were relaxed in the static potential, and the phonons were calculated again. Energies are in meV per atom, the static one being measured from the static minimum.

| Change (%) | Volume (Å³/atom) | Static energy | Static pressure (GPa) | Lowest mode (THz) | Mean (THz) | Phonons' free energy at 0 K | 300 K | 600 K | 900 K | In the fit |
| --- | --- | --- | --- | --- | --- | --- | --- | --- | --- | --- |
| −3.5 | 12.985 | 2.51 | 1.738 | 0.33 | 15.859 | 98.38 | 78.58 | 11.90 | −88.24 | yes |
| −2.0 | 13.186 | 0.81 | 0.972 | 0.33 | 15.782 | 97.90 | 77.99 | 10.99 | −89.51 | yes |
| −1.0 | 13.321 | 0.20 | 0.479 | 0.33 | 15.730 | 97.58 | 77.58 | 10.35 | −90.41 | yes |
| 0.0 | 13.456 | 0.00 | 0.000 | 0.33 | 15.677 | 97.25 | 77.15 | 9.68 | −91.35 | yes |
| 1.0 | 13.590 | 0.20 | −0.464 | 0.34 | 15.623 | 96.92 | 76.71 | 8.99 | −92.33 | yes |
| 2.0 | 13.725 | 0.77 | −0.913 | 0.34 | 15.569 | 96.58 | 76.26 | 8.27 | −93.36 | yes |
| 3.5 | 13.926 | 2.34 | −1.559 | 0.34 | 15.487 | 96.07 | 75.54 | 7.10 | −95.02 | yes |
| 5.0 | 14.128 | 4.69 | −2.167 | 0.33 | 15.404 | 95.56 | 74.76 | 5.82 | −96.85 | yes |
| 7.0 | 14.397 | 8.96 | −2.908 | 0.32 | 15.294 | 94.88 | 73.61 | 3.85 | −99.70 | yes |
| 9.5 | 14.734 | 13.53 | −2.951 | 0.33 | 15.301 | 94.92 | 73.53 | 3.64 | −100.04 | no |

Modes that are imaginary or under 0.1 THz are left out of the sums, and take their entropy with them. So the fit uses the longest run of volumes round the static one in which a real lowest mode keeps a third of its frequency, the share that is left out changes by under 0.05%, the cell relaxed, and the results lie on smooth curves.

The static energy is fitted by a third-order Birch–Murnaghan curve, which gives the calculated pressures within 0.02 GPa, and the phonons' free energy by a parabola, which misses it at 300 K by at most 0.025 meV per atom. Their sum F is least at the equilibrium volume. There B = V·∂²F/∂V², α = (∂s/∂V)/B with s the entropy, and Cp = Cv + T·V·B·α².

| T (K) | Volume (Å³/atom) | B (GPa) | α volume (10⁻⁶/K) | The same to first order | Cp (J/(K mol of atoms)) |
| --- | --- | --- | --- | --- | --- |
| 0 | 13.5691 | 45.8 | 0.0 | 0.0 | 0.000 |
| 50 | 13.5695 | 45.7 | 1.3 | 0.4 | 1.870 |
| 75 | 13.5702 | 45.6 | 3.7 | 2.2 | 3.768 |
| 100 | 13.5720 | 45.4 | 6.4 | 4.6 | 5.683 |
| 125 | 13.5748 | 45.2 | 9.2 | 7.0 | 7.477 |
| 150 | 13.5783 | 44.9 | 11.8 | 9.3 | 9.106 |
| 200 | 13.5879 | 44.4 | 16.0 | 13.0 | 11.857 |
| 250 | 13.5999 | 43.9 | 19.3 | 15.8 | 14.045 |
| 300 | 13.6136 | 43.3 | 21.9 | 17.7 | 15.811 |
| 350 | 13.6295 | 42.7 | 24.0 | 19.2 | 17.253 |
| 400 | 13.6465 | 42.1 | 25.9 | 20.3 | 18.437 |
| 450 | 13.6649 | 41.5 | 27.5 | 21.2 | 19.412 |
| 500 | 13.6839 | 40.9 | 29.0 | 21.9 | 20.219 |
| 600 | 13.7256 | 39.7 | 31.7 | 22.9 | 21.455 |
| 700 | 13.7708 | 38.4 | 34.2 | 23.5 | 22.341 |
| 800 | 13.8199 | 37.1 | 36.8 | 24.0 | 23.002 |
| 900 | 13.8729 | 35.8 | 39.6 | 24.3 | 23.518 |
| 1000 | 13.9298 | 34.4 | 42.5 | 24.5 | 23.941 |

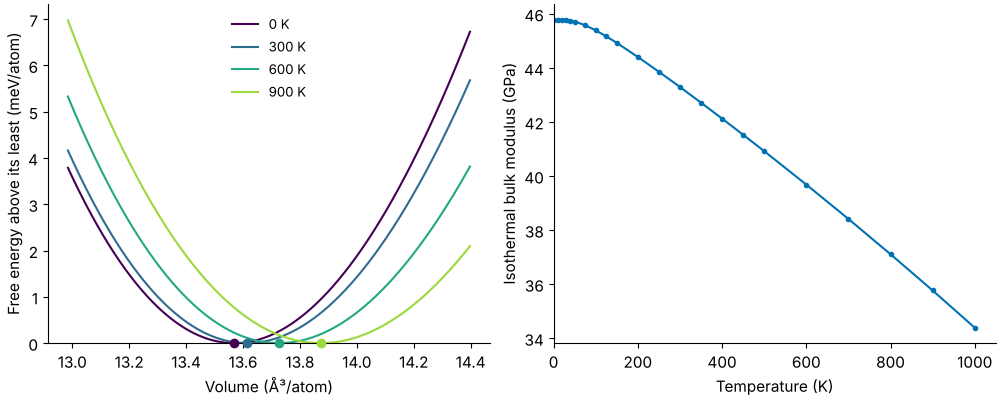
The fitted quasi-harmonic free energy of S2 against volume, each curve measured from its own lowest value, with a dot on each minimum that lies inside the range (left). The bulk modulus is the curvature at the minimum (right).

#### Error bars

The first-order calculation was repeated with a supercell of 1296 atoms, a mesh of 10×6×4 and strains of ±1.0%. Its lowest mode is 0.22i THz. At 300 K the two runs give the following.

| Run | α along a (10⁻⁶/K) | along b | along c | α volume | γ = αBV/Cv | Static B (GPa) | Cp (J/(K mol of atoms)) | Entropy (J/(K mol of atoms)) |
| --- | --- | --- | --- | --- | --- | --- | --- | --- |
| Main | 3.29 | 7.60 | 6.75 | 17.74 | 0.43 | 47.12 | 15.75 | 14.80 |
| Repeated | 3.28 | 7.62 | 6.58 | 17.58 | 0.43 | 47.13 | 15.75 | 14.79 |

The fit over volume was repeated without an outer volume.

| Fit | B (GPa) | α volume (10⁻⁶/K) |
| --- | --- | --- |
| All volumes | 43.29 | 21.90 |
| Without the smallest | 43.20 | 21.43 |
| Without the largest | 43.83 | 21.19 |

| Value | Source | Arithmetic | Change |
| --- | --- | --- | --- |
| Volume expansion, first order (10⁻⁶/K) | supercell, mesh and strain | 17.58 − 17.74 | −0.16 |
| Volume expansion, first order (10⁻⁶/K) | the two theories | 21.90 − 17.74 | 4.16 |
| Volume expansion, quasi-harmonic over volume (10⁻⁶/K) | the two theories | 17.74 − 21.90 | −4.16 |
| Volume expansion, quasi-harmonic over volume (10⁻⁶/K) | the fit's range | 21.19 − 21.90 | −0.71 |
| Grüneisen parameter, αBV/Cv | supercell, mesh and strain | 0.43 − 0.43 | 0.00 |
| Grüneisen parameter, αBV/Cv | the two theories | 4.16 × 0.0243, which is BV/Cv in 10⁶ K | 0.10 |
| Cp (J/(K mol of atoms)) | supercell, mesh and strain | 15.75 − 15.75 | 0.00 |
| Cp (J/(K mol of atoms)) | the expansion's bar | 2 × 4.16/17.74 × 0.04, which is Cp − Cv | 0.02 |
| Vibrational entropy (J/(K mol of atoms)) | supercell, mesh and strain | 14.79 − 14.80 | −0.01 |
| Static bulk modulus (GPa) | supercell, mesh and strain | 47.13 − 47.12 | 0.01 |
| Bulk modulus, quasi-harmonic over volume (GPa) | the fit's range | 43.83 − 43.29 | 0.54 |

A value's bar is the root of the sum of the squares of its changes, and at least one in the last place that is printed.

### The polymorph's values

| At 300 K | Value | Error bar | The bar covers |
| --- | --- | --- | --- |
| Volume expansion, first order (10⁻⁶/K) | 17.7 | ±4.2 | supercell, mesh and strain; the two theories |
| Volume expansion, quasi-harmonic over volume (10⁻⁶/K) | 21.9 | ±4.2 | the two theories; the fit's range |
| Grüneisen parameter, αBV/Cv | 0.43 | ±0.10 | supercell, mesh and strain; the two theories |
| Cp (J/(K mol of atoms)) | 15.75 | ±0.02 | supercell, mesh and strain; the expansion's bar |
| Vibrational entropy (J/(K mol of atoms)) | 14.80 | ±0.01 | supercell, mesh and strain |
| Static bulk modulus (GPa) | 47.1 | ±0.1 | supercell, mesh and strain |
| Bulk modulus, quasi-harmonic over volume (GPa) | 43.3 | ±0.5 | the fit's range |
| Cp (J/(g K)) | 0.623 | ±0.001 | supercell, mesh and strain; the expansion's bar |
| Debye temperature of the hot limit, from the mean square frequency (K) | 1168 | not calculated | nothing |

The linear expansion of S2 at 300 K, to first order and in 10⁻⁶/K, is:

| Run | Along a | Along b | Along c | Least principal value | Middle | Greatest |
| --- | --- | --- | --- | --- | --- | --- |
| Main | 3.3 | 7.6 | 6.7 | 3.3 | 6.7 | 7.8 |
| Repeated with other settings | 3.3 | 7.6 | 6.6 | 3.3 | 6.5 | 7.8 |

No bar covers anharmonicity beyond the quasi-harmonic level or the functional's error. No separate long-range electric term is added to the phonons, so the splitting of longitudinal from transverse optical modes is missing at Γ and rough near it. Values above room temperature assume that the phase survives.

## Powder patterns and thermal motion of polymorph S2

DFT here is VASP in r²SCAN+rVV10.

The phonons here are calculated in the learned interatomic potential that was used for the structure search.

A powder pattern is how a laboratory would recognise the phase. The lines' places follow from the cell by Bragg's law, λ = 2d sin θ, and their strengths from the structure factor F = Σ f·exp(−2π² g·U·g)·exp(2πi g·r), summed over the atoms. Here g is the reciprocal vector of length 1/d, r an atom's place, U its tensor of mean square displacements, and f its scattering strength. For X-rays f starts at the atomic number and falls with sin θ/λ, and for neutrons it's a fixed length, which doesn't grow with the atomic number. Both come from standard tables for neutral, natural atoms. The wavelength is set to λ = 1.5406 Å (copper Kα₁) throughout.

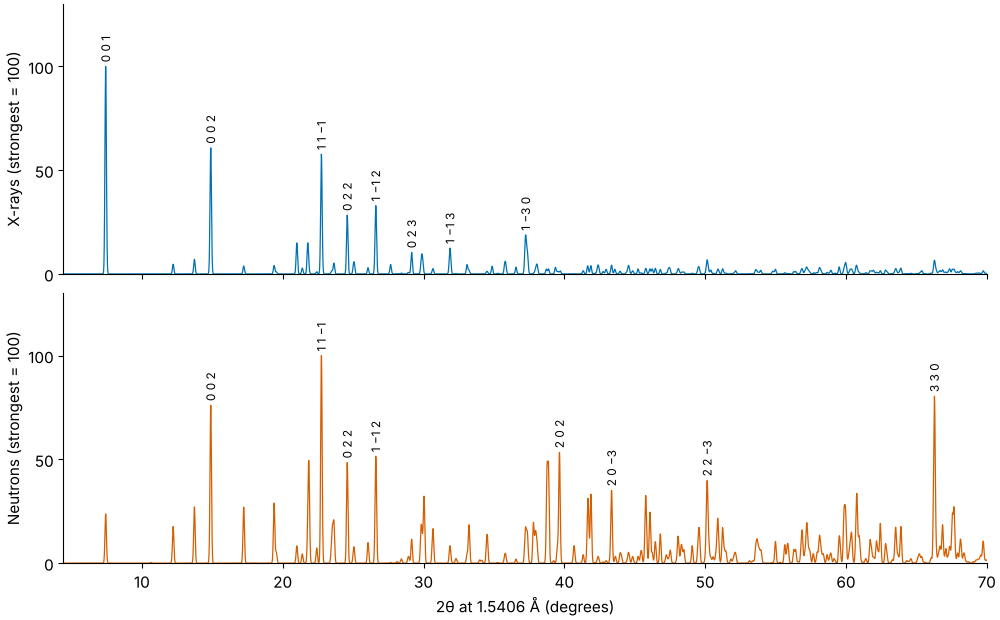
The calculated powder pattern of S2, for X-rays (top) and neutrons (bottom). Lines are given a full width of 0.12°, and some strong peaks are labelled, in the conventional cell of S2, by the reflection that adds the most at their top.

### Polymorph S2

DFT's static cell, in P1, has a = 4.897, b = 8.330 and c = 11.933 Å, with α = 82.9°, β = 89.9° and γ = 90.0°. The thermal strain comes from the learned potential's phonons in twelve strained cells. To first order it is the elastic compliance times Σ E·γ/V, where E is a mode's energy with its zero-point part, γ its Grüneisen tensor and V the volume. At 300 K that gives 0.29%, 0.41% and 0.40% along a, b and c. The cell then has a = 4.911, b = 8.364 and c = 11.981 Å, with α = 82.9°, β = 89.9° and γ = 90.0°, which is 1.1% larger in volume. The fractional coordinates are left as DFT's.

#### Thermal motion

An atom of mass m has U = Σ E·e·e*/(m·ω²), averaged over the mesh's wave vectors and summed over the branches, where E is a mode's energy with its zero-point part and e the atom's part of its eigenvector. These come from the learned potential's harmonic phonons, on a mesh of 12×8×6. A finite mesh misses a little of the longest waves' motion. At 300 K the distinct sites have the following, in Å², with B = 8π²U for the mean.

| Element and Wyckoff letter | x | y | z | Least U | Middle | Greatest | Mean U | B |
| --- | --- | --- | --- | --- | --- | --- | --- | --- |
| O a | 0.1030 | 0.1319 | 0.5943 | 0.0046 | 0.0073 | 0.0130 | 0.0083 | 0.66 |
| O a | 0.4271 | 0.8499 | 0.2434 | 0.0058 | 0.0107 | 0.0150 | 0.0105 | 0.83 |
| O a | 0.7948 | 0.3157 | 0.9958 | 0.0068 | 0.0091 | 0.0139 | 0.0099 | 0.78 |
| O a | 0.2618 | 0.7047 | 0.4256 | 0.0048 | 0.0073 | 0.0134 | 0.0085 | 0.67 |
| O a | 0.9143 | 0.9884 | 0.7727 | 0.0059 | 0.0112 | 0.0151 | 0.0107 | 0.85 |
| O a | 0.4375 | 0.1953 | 0.1357 | 0.0051 | 0.0090 | 0.0141 | 0.0094 | 0.74 |
| O a | 0.5811 | 0.0268 | 0.9969 | 0.0067 | 0.0094 | 0.0144 | 0.0102 | 0.80 |
| O a | 0.6327 | 0.0064 | 0.5967 | 0.0049 | 0.0070 | 0.0137 | 0.0085 | 0.67 |
| O a | 0.2265 | 0.3362 | 0.4025 | 0.0048 | 0.0069 | 0.0154 | 0.0090 | 0.71 |
| O a | 0.9314 | 0.1007 | 0.1379 | 0.0051 | 0.0091 | 0.0143 | 0.0095 | 0.75 |
| O a | 0.3138 | 0.0067 | 0.4041 | 0.0048 | 0.0066 | 0.0138 | 0.0084 | 0.67 |
| O a | 0.0469 | 0.8310 | 0.6130 | 0.0048 | 0.0066 | 0.0137 | 0.0084 | 0.66 |
| O a | 0.6092 | 0.6216 | 0.6155 | 0.0049 | 0.0067 | 0.0123 | 0.0079 | 0.63 |
| O a | 0.9278 | 0.4129 | 0.2367 | 0.0057 | 0.0114 | 0.0141 | 0.0104 | 0.82 |
| O a | 0.4331 | 0.7393 | 0.8815 | 0.0051 | 0.0092 | 0.0144 | 0.0096 | 0.76 |
| O a | 0.7518 | 0.2179 | 0.4002 | 0.0048 | 0.0066 | 0.0129 | 0.0081 | 0.64 |
| O a | 0.4472 | 0.4269 | 0.7801 | 0.0055 | 0.0111 | 0.0150 | 0.0105 | 0.83 |
| O a | 0.0812 | 0.8143 | 0.0222 | 0.0068 | 0.0093 | 0.0147 | 0.0103 | 0.81 |
| O a | 0.9398 | 0.6453 | 0.8835 | 0.0051 | 0.0091 | 0.0145 | 0.0095 | 0.75 |
| O a | 0.1352 | 0.5017 | 0.6162 | 0.0047 | 0.0068 | 0.0130 | 0.0082 | 0.64 |
| O a | 0.7305 | 0.8291 | 0.4145 | 0.0046 | 0.0068 | 0.0118 | 0.0077 | 0.61 |
| O a | 0.2946 | 0.5247 | 0.0237 | 0.0068 | 0.0092 | 0.0142 | 0.0101 | 0.79 |
| O a | 0.8102 | 0.5097 | 0.4204 | 0.0046 | 0.0072 | 0.0120 | 0.0080 | 0.63 |
| O a | 0.5505 | 0.3280 | 0.5966 | 0.0048 | 0.0073 | 0.0129 | 0.0084 | 0.66 |
| Mg a | 0.6218 | 0.5034 | 0.9074 | 0.0058 | 0.0075 | 0.0087 | 0.0073 | 0.58 |
| Mg a | 0.7515 | 0.8728 | 0.9056 | 0.0060 | 0.0074 | 0.0086 | 0.0073 | 0.58 |
| Mg a | 0.2513 | 0.9676 | 0.1140 | 0.0059 | 0.0074 | 0.0087 | 0.0074 | 0.58 |
| Mg a | 0.1191 | 0.3374 | 0.1117 | 0.0059 | 0.0075 | 0.0087 | 0.0074 | 0.58 |
| P a | 0.6864 | 0.1599 | 0.0652 | 0.0045 | 0.0057 | 0.0101 | 0.0067 | 0.53 |
| P a | 0.9243 | 0.9898 | 0.6484 | 0.0044 | 0.0048 | 0.0057 | 0.0050 | 0.39 |
| P a | 0.4347 | 0.8477 | 0.3679 | 0.0044 | 0.0047 | 0.0057 | 0.0049 | 0.39 |
| P a | 0.1873 | 0.6807 | 0.9543 | 0.0045 | 0.0057 | 0.0103 | 0.0068 | 0.54 |
| P a | 0.4342 | 0.4688 | 0.6557 | 0.0044 | 0.0047 | 0.0055 | 0.0049 | 0.39 |
| P a | 0.9281 | 0.3698 | 0.3612 | 0.0044 | 0.0048 | 0.0056 | 0.0049 | 0.39 |
| Sb a | 0.4301 | 0.1706 | 0.4985 | 0.0037 | 0.0037 | 0.0064 | 0.0046 | 0.36 |
| Sb a | 0.9314 | 0.6675 | 0.5181 | 0.0036 | 0.0037 | 0.0060 | 0.0045 | 0.35 |

| T (K) | Mean U of O | Mean U of Mg | Mean U of P | Mean U of Sb |
| --- | --- | --- | --- | --- |
| 0 | 0.0033 | 0.0026 | 0.0016 | 0.0009 |
| 100 | 0.0044 | 0.0035 | 0.0025 | 0.0017 |
| 200 | 0.0066 | 0.0053 | 0.0039 | 0.0031 |
| 300 | 0.0092 | 0.0074 | 0.0055 | 0.0045 |
| 400 | 0.0118 | 0.0095 | 0.0072 | 0.0060 |
| 600 | 0.0172 | 0.0139 | 0.0106 | 0.0089 |
| 900 | 0.0255 | 0.0207 | 0.0157 | 0.0133 |

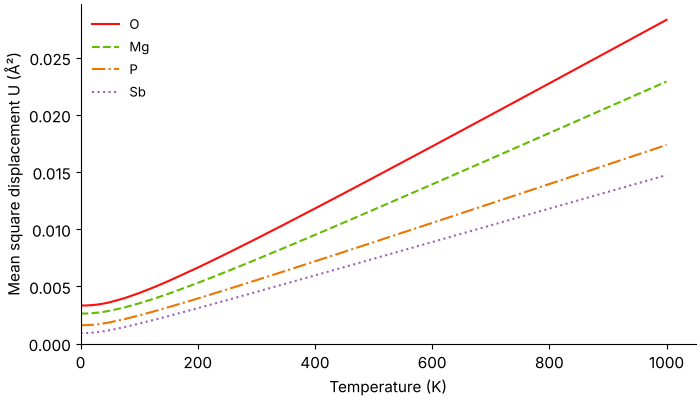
The harmonic mean square displacement along one direction in S2, averaged over directions and over each element's atoms. What remains at 0 K is zero-point motion.

#### The strongest X-ray line, worked through

For 0 0 1, d = 11.8896 Å, so 2θ = 7.43° and sin θ/λ = 0.0421 per Å. Each element's sum is over its atoms in the calculated cell of 36, and holds their phases and thermal factors.

| Element | f (electrons) | Sum, real part | Imaginary part |
| --- | --- | --- | --- |
| O | 7.86 | −2.583 | −0.077 |
| Mg | 11.65 | 3.179 | 0.193 |
| P | 14.61 | −0.597 | −0.014 |
| Sb | 50.22 | −1.992 | −0.104 |

Adding f times each sum gives |F| = 92.1 electrons. The line's strength is |F|² times the number of equivalent reflections, 2, times the Lorentz and polarisation factor (1 + cos²2θ)/(sin²θ·cos θ) = 473.5. Neutrons have the same form without the factor 1 + cos²2θ.

#### Lines

From 2θ = 3.1° to 70°, 324 distinct reflections reach 1% of the strongest for X-rays or for neutrons. These are the 150 strongest. Reflections that overlap are listed apart.

| h k l | d (Å) | 2θ (°) | Equivalents | X-ray F (electrons) | X-ray strength (strongest = 100) | Neutron F (fm) | Neutron strength (strongest = 100) |
| --- | --- | --- | --- | --- | --- | --- | --- |
| 0 0 1 | 11.8896 | 7.43 | 2 | 92.1 | 100.0 | 12.1 | 31.2 |
| 0 1 1 | 7.2366 | 12.22 | 2 | 32.9 | 4.7 | 17.1 | 23.2 |
| 0 1 −1 | 6.4443 | 13.73 | 2 | 45.4 | 7.0 | 23.7 | 35.6 |
| 0 0 2 | 5.9448 | 14.89 | 2 | 144.9 | 60.7 | 43.1 | 100.0 |
| 0 1 2 | 5.1417 | 17.23 | 2 | 42.2 | 3.8 | 29.6 | 35.4 |
| 0 1 −2 | 4.5742 | 19.39 | 2 | 49.1 | 4.1 | 34.4 | 37.9 |
| 1 1 0 | 4.2273 | 21.00 | 2 | 72.6 | 7.5 | 14.1 | 5.4 |
| 1 −1 0 | 4.2255 | 21.01 | 2 | 72.4 | 7.5 | 14.2 | 5.5 |
| 0 2 0 | 4.1503 | 21.39 | 2 | 45.2 | 2.8 | 14.8 | 5.8 |
| 0 2 1 | 4.0776 | 21.78 | 2 | 104.0 | 14.3 | 22.9 | 13.4 |
| 1 1 1 | 4.0666 | 21.84 | 2 | 27.7 | 1.0 | 35.3 | 31.7 |
| −1 1 1 | 4.0602 | 21.87 | 2 | 27.6 | 1.0 | 35.6 | 32.2 |
| 0 0 3 | 3.9632 | 22.42 | 2 | 28.9 | 1.0 | 19.9 | 9.6 |
| 1 −1 1 | 3.9073 | 22.74 | 2 | 154.8 | 29.0 | 52.7 | 65.5 |
| 1 1 −1 | 3.9045 | 22.76 | 2 | 156.3 | 29.5 | 53.6 | 67.7 |
| 1 0 2 | 3.7898 | 23.45 | 2 | 26.0 | 0.8 | 15.7 | 5.5 |
| 1 0 −2 | 3.7821 | 23.50 | 2 | 25.0 | 0.7 | 15.2 | 5.1 |
| 0 2 −1 | 3.7766 | 23.54 | 2 | 17.0 | 0.3 | 26.7 | 15.7 |
| 0 1 3 | 3.7608 | 23.64 | 2 | 67.9 | 5.1 | 33.4 | 24.3 |
| 0 2 2 | 3.6183 | 24.58 | 2 | 166.1 | 28.4 | 56.1 | 63.7 |
| 1 1 2 | 3.5549 | 25.03 | 2 | 57.5 | 3.3 | 17.6 | 6.1 |
| −1 1 2 | 3.5475 | 25.08 | 2 | 59.5 | 3.5 | 17.3 | 5.8 |
| 0 1 −3 | 3.4168 | 26.06 | 2 | 57.6 | 3.0 | 26.8 | 13.0 |
| 1 −1 2 | 3.3493 | 26.59 | 2 | 141.5 | 17.4 | 45.3 | 35.8 |
| 1 1 −2 | 3.3448 | 26.63 | 2 | 142.3 | 17.6 | 45.6 | 36.2 |
| 0 2 3 | 3.0604 | 29.16 | 2 | 120.5 | 10.4 | 32.2 | 15.2 |
| 1 −2 1 | 2.9940 | 29.82 | 2 | 45.6 | 1.4 | 26.7 | 10.0 |
| 1 2 −1 | 2.9934 | 29.82 | 2 | 39.8 | 1.1 | 22.3 | 7.0 |
| 1 1 3 | 2.9889 | 29.87 | 2 | 88.8 | 5.4 | 24.7 | 8.5 |
| −1 1 3 | 2.9826 | 29.93 | 2 | 89.3 | 5.4 | 25.1 | 8.8 |
| 0 0 4 | 2.9724 | 30.04 | 2 | 16.8 | 0.2 | 54.6 | 41.2 |
| 1 2 2 | 2.9153 | 30.64 | 2 | 46.7 | 1.4 | 27.7 | 10.2 |
| 0 1 4 | 2.9145 | 30.65 | 2 | 17.5 | 0.2 | 19.0 | 4.8 |
| −1 2 2 | 2.9106 | 30.69 | 2 | 45.2 | 1.3 | 26.3 | 9.2 |
| 1 −1 3 | 2.8068 | 31.86 | 2 | 110.3 | 7.2 | 23.1 | 6.6 |
| 1 1 −3 | 2.8026 | 31.91 | 2 | 106.8 | 6.7 | 21.5 | 5.7 |
| 0 2 −3 | 2.7049 | 33.09 | 2 | 90.5 | 4.5 | 21.9 | 5.5 |
| 1 −2 2 | 2.6949 | 33.22 | 2 | 39.0 | 0.8 | 27.7 | 8.8 |
| 1 2 −2 | 2.6931 | 33.24 | 2 | 42.2 | 1.0 | 35.0 | 14.0 |
| 1 2 3 | 2.5996 | 34.47 | 2 | 37.3 | 0.7 | 27.5 | 8.1 |
| −1 2 3 | 2.5950 | 34.54 | 2 | 41.2 | 0.8 | 35.5 | 13.5 |
| 1 3 1 | 2.4144 | 37.21 | 2 | 128.6 | 7.0 | 38.0 | 13.5 |
| 1 −3 0 | 2.4101 | 37.28 | 2 | 123.8 | 6.4 | 34.7 | 11.2 |
| 2 0 1 | 2.4056 | 37.35 | 2 | 76.6 | 2.5 | 24.5 | 5.5 |
| 2 0 −1 | 2.4036 | 37.38 | 2 | 134.7 | 7.6 | 37.4 | 12.9 |
| 0 0 5 | 2.3779 | 37.80 | 2 | 27.5 | 0.3 | 52.7 | 25.1 |
| 1 −2 3 | 2.3704 | 37.93 | 2 | 52.8 | 1.1 | 37.0 | 12.3 |
| 1 2 −3 | 2.3682 | 37.96 | 2 | 43.7 | 0.8 | 26.1 | 6.1 |
| 1 −1 4 | 2.3644 | 38.03 | 2 | 82.0 | 2.7 | 25.4 | 5.8 |
| 1 1 −4 | 2.3610 | 38.08 | 2 | 79.8 | 2.6 | 23.3 | 4.8 |
| −1 3 2 | 2.3209 | 38.77 | 2 | 19.3 | 0.1 | 80.2 | 55.6 |
| 1 3 −1 | 2.3147 | 38.88 | 2 | 18.9 | 0.1 | 80.7 | 56.1 |
| 1 2 4 | 2.2796 | 39.50 | 2 | 49.8 | 0.9 | 32.0 | 8.5 |
| 2 0 2 | 2.2710 | 39.65 | 2 | 30.2 | 0.3 | 91.1 | 68.9 |
| 0 1 −5 | 2.2150 | 40.70 | 2 | 6.7 | 0.0 | 29.2 | 6.8 |
| 0 2 5 | 2.1823 | 41.34 | 2 | 68.4 | 1.6 | 26.5 | 5.4 |
| 1 3 3 | 2.1665 | 41.65 | 2 | 106.9 | 3.8 | 58.8 | 26.3 |
| −1 3 3 | 2.1637 | 41.71 | 2 | 16.0 | 0.1 | 45.4 | 15.6 |
| 1 −3 2 | 2.1553 | 41.88 | 2 | 109.6 | 3.9 | 61.5 | 28.5 |
| 1 3 −2 | 2.1546 | 41.90 | 2 | 17.0 | 0.1 | 45.4 | 15.5 |
| 2 0 −3 | 2.0853 | 43.36 | 2 | 116.1 | 4.0 | 79.0 | 44.3 |
| 0 0 6 | 1.9816 | 45.75 | 2 | 19.6 | 0.1 | 46.8 | 14.1 |
| 1 3 4 | 1.9802 | 45.78 | 2 | 95.5 | 2.4 | 64.9 | 27.1 |
| −1 3 4 | 1.9775 | 45.85 | 2 | 30.7 | 0.2 | 36.7 | 8.7 |
| 1 −3 3 | 1.9686 | 46.07 | 2 | 91.8 | 2.2 | 60.7 | 23.5 |
| 1 3 −3 | 1.9675 | 46.10 | 2 | 30.6 | 0.2 | 39.0 | 9.7 |
| 0 2 −5 | 1.9618 | 46.24 | 2 | 96.7 | 2.4 | 32.3 | 6.6 |
| 2 −2 2 | 1.9536 | 46.44 | 2 | 74.9 | 1.4 | 33.6 | 7.1 |
| 2 2 −2 | 1.9522 | 46.48 | 2 | 75.6 | 1.5 | 34.2 | 7.3 |
| 0 4 3 | 1.9390 | 46.81 | 2 | 92.5 | 2.2 | 54.6 | 18.5 |
| 2 0 −4 | 1.8911 | 48.08 | 2 | 92.7 | 2.0 | 52.0 | 16.0 |
| 1 4 2 | 1.8838 | 48.27 | 2 | 25.9 | 0.2 | 28.4 | 4.8 |
| −1 4 2 | 1.8822 | 48.32 | 2 | 31.0 | 0.2 | 33.4 | 6.6 |
| −2 1 4 | 1.8757 | 48.49 | 2 | 47.2 | 0.5 | 30.0 | 5.3 |
| 1 4 −1 | 1.8547 | 49.08 | 2 | 31.0 | 0.2 | 36.4 | 7.6 |
| 1 1 6 | 1.8404 | 49.49 | 2 | 93.8 | 2.0 | 38.4 | 8.3 |
| −1 1 6 | 1.8376 | 49.57 | 2 | 91.9 | 1.9 | 36.1 | 7.3 |
| 2 −2 3 | 1.8190 | 50.11 | 2 | 130.5 | 3.7 | 70.6 | 27.5 |
| 2 2 −3 | 1.8170 | 50.17 | 2 | 131.5 | 3.7 | 71.0 | 27.8 |
| 2 −1 4 | 1.8166 | 50.18 | 2 | 52.6 | 0.6 | 33.1 | 6.0 |
| 2 1 −4 | 1.8135 | 50.27 | 2 | 58.7 | 0.7 | 41.4 | 9.4 |
| −2 3 2 | 1.7953 | 50.82 | 2 | 22.0 | 0.1 | 32.4 | 5.7 |
| 2 3 −1 | 1.7930 | 50.89 | 2 | 29.6 | 0.2 | 29.9 | 4.8 |
| 1 3 5 | 1.7928 | 50.89 | 2 | 87.6 | 1.6 | 52.9 | 15.1 |
| −1 3 5 | 1.7903 | 50.97 | 2 | 68.0 | 1.0 | 34.0 | 6.2 |
| 1 −3 4 | 1.7818 | 51.23 | 2 | 91.9 | 1.7 | 56.7 | 17.1 |
| 1 3 −4 | 1.7806 | 51.27 | 2 | 65.5 | 0.9 | 34.0 | 6.1 |
| 2 2 4 | 1.7775 | 51.36 | 2 | 41.6 | 0.4 | 37.1 | 7.3 |
| −2 2 4 | 1.7738 | 51.48 | 2 | 39.4 | 0.3 | 36.4 | 7.0 |
| 0 2 −6 | 1.7084 | 53.60 | 2 | 86.5 | 1.4 | 40.2 | 8.0 |
| 2 0 −5 | 1.7064 | 53.67 | 2 | 66.7 | 0.8 | 31.3 | 4.9 |
| 2 1 5 | 1.7049 | 53.72 | 2 | 31.9 | 0.2 | 31.9 | 5.0 |
| 0 3 −5 | 1.7029 | 53.79 | 2 | 56.5 | 0.6 | 32.5 | 5.2 |
| −2 1 5 | 1.7012 | 53.85 | 2 | 28.8 | 0.2 | 31.6 | 4.9 |
| 1 4 4 | 1.6985 | 53.94 | 2 | 45.1 | 0.4 | 34.7 | 5.9 |
| 0 4 5 | 1.6685 | 54.99 | 2 | 113.1 | 2.2 | 53.8 | 13.7 |
| 1 −4 3 | 1.6504 | 55.65 | 2 | 45.3 | 0.3 | 39.6 | 7.3 |
| 2 −1 5 | 1.6461 | 55.80 | 2 | 26.9 | 0.1 | 34.0 | 5.4 |
| 0 2 7 | 1.6445 | 55.86 | 2 | 17.5 | 0.1 | 38.9 | 7.0 |
| 2 2 5 | 1.6329 | 56.30 | 2 | 82.4 | 1.1 | 42.7 | 8.3 |
| −2 2 5 | 1.6294 | 56.43 | 2 | 82.7 | 1.1 | 42.8 | 8.4 |
| 1 3 6 | 1.6192 | 56.81 | 2 | 90.5 | 1.3 | 42.2 | 8.0 |
| −1 3 6 | 1.6171 | 56.89 | 2 | 101.4 | 1.7 | 57.7 | 15.0 |
| 1 1 7 | 1.6124 | 57.08 | 2 | 73.4 | 0.9 | 32.9 | 4.9 |
| 1 −3 5 | 1.6095 | 57.19 | 2 | 90.0 | 1.3 | 46.2 | 9.5 |
| 1 3 −5 | 1.6083 | 57.23 | 2 | 102.0 | 1.7 | 59.4 | 15.7 |
| 0 5 3 | 1.6031 | 57.44 | 2 | 57.3 | 0.5 | 38.0 | 6.4 |
| 3 1 1 | 1.5971 | 57.67 | 2 | 25.5 | 0.1 | 34.9 | 5.4 |
| −2 4 1 | 1.5900 | 57.95 | 2 | 29.6 | 0.1 | 38.4 | 6.4 |
| 3 −1 1 | 1.5868 | 58.08 | 2 | 90.0 | 1.3 | 44.4 | 8.6 |
| 2 4 0 | 1.5853 | 58.14 | 2 | 86.9 | 1.2 | 49.7 | 10.8 |
| −1 5 1 | 1.5829 | 58.24 | 2 | 76.9 | 0.9 | 34.2 | 5.1 |
| −1 5 2 | 1.5657 | 58.94 | 2 | 89.2 | 1.2 | 33.1 | 4.7 |
| 2 4 −1 | 1.5521 | 59.51 | 2 | 115.2 | 1.9 | 51.2 | 11.0 |
| 0 5 −2 | 1.5503 | 59.59 | 2 | 37.1 | 0.2 | 42.8 | 7.7 |
| 2 1 6 | 1.5445 | 59.83 | 2 | 57.0 | 0.5 | 48.2 | 9.7 |
| 2 0 6 | 1.5436 | 59.87 | 2 | 119.4 | 2.1 | 63.7 | 16.9 |
| 3 −1 2 | 1.5418 | 59.95 | 2 | 125.8 | 2.3 | 54.9 | 12.5 |
| −2 1 6 | 1.5412 | 59.97 | 2 | 52.5 | 0.4 | 41.0 | 7.0 |
| 3 1 −2 | 1.5405 | 60.00 | 2 | 122.2 | 2.1 | 48.9 | 9.9 |
| 2 −2 5 | 1.5338 | 60.30 | 2 | 101.4 | 1.5 | 42.8 | 7.5 |
| 0 5 4 | 1.5318 | 60.38 | 2 | 28.0 | 0.1 | 36.8 | 5.6 |
| 2 2 −5 | 1.5316 | 60.39 | 2 | 102.4 | 1.5 | 44.0 | 8.0 |
| 1 5 3 | 1.5245 | 60.70 | 2 | 111.2 | 1.7 | 48.5 | 9.6 |
| −1 5 3 | 1.5234 | 60.75 | 2 | 113.0 | 1.8 | 52.6 | 11.2 |
| 3 2 0 | 1.5230 | 60.77 | 2 | 42.0 | 0.2 | 48.8 | 9.7 |
| 2 4 3 | 1.5228 | 60.78 | 2 | 81.8 | 0.9 | 38.6 | 6.1 |
| 3 −2 0 | 1.5225 | 60.79 | 2 | 52.2 | 0.4 | 59.6 | 14.4 |
| 3 2 1 | 1.5197 | 60.91 | 2 | 42.6 | 0.3 | 47.3 | 9.1 |
| −3 2 1 | 1.5184 | 60.97 | 2 | 42.1 | 0.2 | 48.5 | 9.5 |
| 3 1 3 | 1.5021 | 61.70 | 2 | 96.8 | 1.3 | 47.1 | 8.8 |
| −3 1 3 | 1.4997 | 61.81 | 2 | 96.5 | 1.3 | 44.7 | 7.9 |
| 2 −1 6 | 1.4920 | 62.17 | 2 | 65.5 | 0.6 | 52.9 | 11.0 |
| 2 1 −6 | 1.4894 | 62.29 | 2 | 52.0 | 0.4 | 38.8 | 5.9 |
| 0 0 8 | 1.4862 | 62.44 | 2 | 109.1 | 1.6 | 80.1 | 25.1 |
| 1 −5 2 | 1.4784 | 62.80 | 2 | 80.0 | 0.8 | 34.8 | 4.7 |
| 1 5 −2 | 1.4784 | 62.81 | 2 | 82.8 | 0.9 | 39.3 | 6.0 |
| −1 3 7 | 1.4634 | 63.52 | 2 | 114.7 | 1.7 | 73.4 | 20.5 |
| 1 3 −6 | 1.4556 | 63.90 | 2 | 110.8 | 1.5 | 70.4 | 18.7 |
| 3 3 1 | 1.4100 | 66.23 | 2 | 125.1 | 1.8 | 90.1 | 29.1 |
| 3 3 0 | 1.4091 | 66.28 | 2 | 132.4 | 2.0 | 96.7 | 33.5 |
| −3 3 1 | 1.4088 | 66.29 | 2 | 124.4 | 1.8 | 89.3 | 28.6 |
| 3 −3 0 | 1.4085 | 66.31 | 2 | 128.9 | 1.9 | 92.2 | 30.5 |
| 2 0 7 | 1.3982 | 66.86 | 2 | 102.9 | 1.2 | 72.6 | 18.7 |
| 0 6 1 | 1.3940 | 67.09 | 2 | 83.8 | 0.8 | 50.3 | 8.9 |
| 0 6 2 | 1.3856 | 67.55 | 2 | 136.6 | 2.1 | 90.7 | 28.7 |
| 0 6 0 | 1.3834 | 67.67 | 2 | 139.4 | 2.2 | 95.6 | 31.9 |
| −2 4 5 | 1.3788 | 67.93 | 2 | 95.7 | 1.0 | 39.1 | 5.3 |
| 1 −1 8 | 1.3761 | 68.08 | 2 | 85.5 | 0.8 | 38.1 | 5.0 |
| 1 1 −8 | 1.3746 | 68.16 | 2 | 85.6 | 0.8 | 39.7 | 5.4 |

### Limits

Texture, absorption, anomalous scattering and diffuse scattering are left out. No separate long-range electric term is added to the phonons, so the splitting of longitudinal from transverse optical modes is missing at Γ and rough near it.

## Local structure and the atoms' vibrations of polymorph S2

The phonons here are calculated in the learned interatomic potential that was used for the structure search.

Total scattering and X-ray absorption fine structure see distances between atoms, blurred by vibration. Neighbours tend to move together, so the blur is less than their separate motions would give. For two atoms joined by the unit vector d, the mean square relative displacement is σ² = d·U₁·d + d·U₂·d − 2⟨(d·u₁)(d·u₂)⟩, where U is an atom's own mean square displacement and the last term is summed over all the phonons with their phases.

### Polymorph S2

The phonons are the learned potential's, from a supercell of 2628 atoms and a mesh of 12×8×6 wave vectors. Distances are those of its static structure, with no thermal expansion.

#### Near contacts

Each row is a set of contacts that symmetry makes equal, in the first shell of its two elements. Two elements are listed if their shortest distance is within 1.25 times the larger of their nearest-neighbour distances. A shell ends at the widest gap in their distances that begins within 1.35 times the shortest. σ² is in Å². The last column is the share of the two atoms' separate motion at 300 K that their moving together removes.

| Pair | Length (Å) | In the primitive cell | σ² at 20 K | σ² at 100 K | σ² at 200 K | σ² at 300 K | σ² at 450 K | σ² at 600 K | Correlation |
| --- | --- | --- | --- | --- | --- | --- | --- | --- | --- |
| Mg–O | 1.922 | 1 | 0.0029 | 0.0030 | 0.0032 | 0.0037 | 0.0046 | 0.0057 | 73% |
| Mg–O | 1.925 | 1 | 0.0029 | 0.0030 | 0.0032 | 0.0037 | 0.0047 | 0.0058 | 73% |
| Mg–O | 1.928 | 1 | 0.0030 | 0.0030 | 0.0033 | 0.0038 | 0.0048 | 0.0059 | 73% |
| Mg–O | 1.929 | 1 | 0.0030 | 0.0030 | 0.0033 | 0.0038 | 0.0047 | 0.0059 | 72% |
| Mg–O | 1.954 | 1 | 0.0032 | 0.0032 | 0.0036 | 0.0042 | 0.0053 | 0.0066 | 67% |
| Mg–O | 1.956 | 1 | 0.0032 | 0.0033 | 0.0036 | 0.0042 | 0.0054 | 0.0067 | 67% |
| Mg–O | 1.957 | 1 | 0.0032 | 0.0033 | 0.0036 | 0.0042 | 0.0053 | 0.0066 | 67% |
| Mg–O | 1.957 | 1 | 0.0032 | 0.0033 | 0.0036 | 0.0042 | 0.0053 | 0.0066 | 67% |
| Mg–O | 1.964 | 1 | 0.0032 | 0.0033 | 0.0036 | 0.0043 | 0.0055 | 0.0068 | 72% |
| Mg–O | 1.964 | 1 | 0.0032 | 0.0033 | 0.0036 | 0.0043 | 0.0055 | 0.0068 | 72% |
| Mg–O | 1.965 | 1 | 0.0032 | 0.0033 | 0.0036 | 0.0043 | 0.0055 | 0.0068 | 72% |
| Mg–O | 1.966 | 1 | 0.0032 | 0.0033 | 0.0037 | 0.0043 | 0.0055 | 0.0069 | 72% |
| Mg–O | 2.143 | 1 | 0.0052 | 0.0056 | 0.0073 | 0.0094 | 0.0131 | 0.0169 | 44% |
| Mg–O | 2.144 | 1 | 0.0052 | 0.0056 | 0.0072 | 0.0094 | 0.0130 | 0.0168 | 43% |
| Mg–O | 2.151 | 1 | 0.0054 | 0.0058 | 0.0075 | 0.0098 | 0.0136 | 0.0176 | 47% |
| Mg–O | 2.151 | 1 | 0.0053 | 0.0058 | 0.0075 | 0.0097 | 0.0135 | 0.0175 | 42% |
| Mg–O | 2.152 | 1 | 0.0053 | 0.0057 | 0.0074 | 0.0097 | 0.0134 | 0.0174 | 42% |
| Mg–O | 2.156 | 1 | 0.0055 | 0.0060 | 0.0078 | 0.0102 | 0.0142 | 0.0184 | 46% |
| Mg–O | 2.167 | 1 | 0.0056 | 0.0062 | 0.0082 | 0.0108 | 0.0151 | 0.0195 | 43% |
| Mg–O | 2.170 | 1 | 0.0057 | 0.0063 | 0.0083 | 0.0110 | 0.0154 | 0.0200 | 42% |
| P–O | 1.477 | 1 | 0.0013 | 0.0013 | 0.0013 | 0.0013 | 0.0014 | 0.0015 | 89% |
| P–O | 1.478 | 1 | 0.0013 | 0.0013 | 0.0013 | 0.0013 | 0.0014 | 0.0015 | 89% |
| P–O | 1.478 | 1 | 0.0013 | 0.0013 | 0.0013 | 0.0013 | 0.0014 | 0.0015 | 88% |
| P–O | 1.479 | 1 | 0.0013 | 0.0013 | 0.0013 | 0.0013 | 0.0014 | 0.0015 | 88% |
| P–O | 1.523 | 1 | 0.0015 | 0.0015 | 0.0015 | 0.0015 | 0.0016 | 0.0018 | 88% |
| P–O | 1.523 | 1 | 0.0015 | 0.0015 | 0.0015 | 0.0015 | 0.0016 | 0.0017 | 88% |
| P–O | 1.524 | 1 | 0.0015 | 0.0015 | 0.0015 | 0.0015 | 0.0016 | 0.0018 | 88% |
| P–O | 1.524 | 1 | 0.0015 | 0.0015 | 0.0015 | 0.0015 | 0.0016 | 0.0018 | 88% |
| P–O | 1.538 | 1 | 0.0015 | 0.0015 | 0.0016 | 0.0016 | 0.0017 | 0.0019 | 88% |
| P–O | 1.538 | 1 | 0.0015 | 0.0015 | 0.0016 | 0.0016 | 0.0017 | 0.0019 | 88% |
| P–O | 1.539 | 1 | 0.0015 | 0.0015 | 0.0016 | 0.0016 | 0.0017 | 0.0019 | 88% |
| P–O | 1.539 | 1 | 0.0015 | 0.0015 | 0.0016 | 0.0016 | 0.0017 | 0.0019 | 88% |
| P–O | 1.543 | 1 | 0.0016 | 0.0016 | 0.0016 | 0.0016 | 0.0018 | 0.0020 | 82% |
| P–O | 1.543 | 1 | 0.0016 | 0.0016 | 0.0016 | 0.0016 | 0.0018 | 0.0020 | 83% |
| P–O | 1.545 | 1 | 0.0016 | 0.0016 | 0.0016 | 0.0016 | 0.0018 | 0.0020 | 83% |
| P–O | 1.547 | 1 | 0.0016 | 0.0016 | 0.0016 | 0.0016 | 0.0018 | 0.0020 | 84% |
| P–O | 1.549 | 1 | 0.0016 | 0.0016 | 0.0016 | 0.0017 | 0.0018 | 0.0020 | 82% |
| P–O | 1.549 | 1 | 0.0016 | 0.0016 | 0.0016 | 0.0017 | 0.0018 | 0.0020 | 82% |
| P–O | 1.550 | 1 | 0.0016 | 0.0016 | 0.0016 | 0.0017 | 0.0018 | 0.0020 | 83% |
| P–O | 1.551 | 1 | 0.0016 | 0.0016 | 0.0016 | 0.0017 | 0.0018 | 0.0020 | 84% |
| P–O | 1.551 | 1 | 0.0016 | 0.0016 | 0.0016 | 0.0017 | 0.0018 | 0.0020 | 84% |
| P–O | 1.552 | 1 | 0.0016 | 0.0016 | 0.0016 | 0.0017 | 0.0018 | 0.0020 | 83% |
| P–O | 1.554 | 1 | 0.0016 | 0.0016 | 0.0016 | 0.0017 | 0.0018 | 0.0021 | 83% |
| P–O | 1.555 | 1 | 0.0016 | 0.0016 | 0.0016 | 0.0017 | 0.0018 | 0.0021 | 83% |
| Sb–O | 1.934 | 1 | 0.0017 | 0.0017 | 0.0019 | 0.0021 | 0.0026 | 0.0031 | 79% |
| Sb–O | 1.935 | 1 | 0.0017 | 0.0017 | 0.0019 | 0.0021 | 0.0025 | 0.0031 | 79% |
| Sb–O | 1.936 | 1 | 0.0017 | 0.0018 | 0.0019 | 0.0021 | 0.0026 | 0.0031 | 79% |
| Sb–O | 1.937 | 1 | 0.0017 | 0.0017 | 0.0019 | 0.0021 | 0.0026 | 0.0031 | 78% |
| Sb–O | 1.939 | 1 | 0.0017 | 0.0018 | 0.0019 | 0.0021 | 0.0026 | 0.0032 | 79% |
| Sb–O | 1.940 | 1 | 0.0018 | 0.0018 | 0.0019 | 0.0021 | 0.0026 | 0.0032 | 78% |
| Sb–O | 1.941 | 1 | 0.0018 | 0.0018 | 0.0019 | 0.0021 | 0.0026 | 0.0032 | 79% |
| Sb–O | 1.944 | 1 | 0.0018 | 0.0018 | 0.0019 | 0.0022 | 0.0027 | 0.0032 | 79% |
| Sb–O | 1.951 | 1 | 0.0018 | 0.0018 | 0.0019 | 0.0022 | 0.0027 | 0.0033 | 77% |
| Sb–O | 1.952 | 1 | 0.0018 | 0.0018 | 0.0020 | 0.0022 | 0.0027 | 0.0033 | 77% |
| Sb–O | 1.953 | 1 | 0.0018 | 0.0018 | 0.0020 | 0.0022 | 0.0027 | 0.0033 | 78% |
| Sb–O | 1.957 | 1 | 0.0018 | 0.0018 | 0.0020 | 0.0023 | 0.0028 | 0.0034 | 77% |

Where a shell is narrow, a measurement sees its thermal σ² and the static variance of its lengths added together. By kind, and split at any gap of over 0.2 Å, these are:

| Pair | Contacts in the primitive cell | Mean length (Å) | Static variance (Å²) | Thermal σ² at 20 K (Å²) | At 300 K | Range of lengths (Å) | Range of σ² at 300 K |
| --- | --- | --- | --- | --- | --- | --- | --- |
| Mg–O | 20 | 2.031 | 0.0103 | 0.0040 | 0.0064 | 1.922 to 2.170 | 0.0037 to 0.0110 |
| P–O | 24 | 1.531 | 0.0007 | 0.0015 | 0.0016 | 1.477 to 1.555 | 0.0013 to 0.0017 |
| Sb–O | 12 | 1.943 | 0.0001 | 0.0018 | 0.0022 | 1.934 to 1.957 | 0.0021 to 0.0023 |

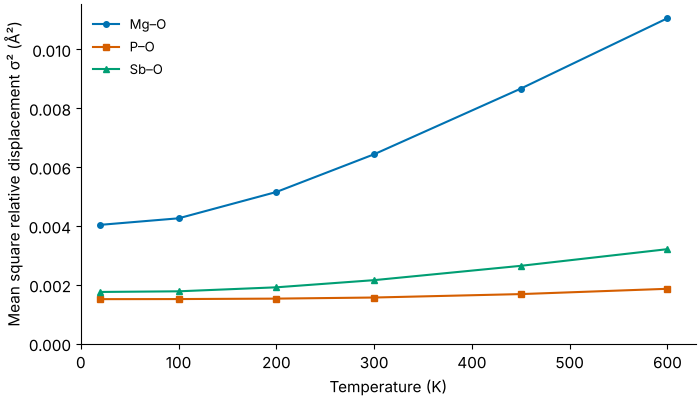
The mean σ² of each kind of near contact in S2. A stiff bond has a small value that rises slowly.

#### Pair distribution

Every pair within 13.5 Å adds a Gaussian of variance σ² at its distance. With ρᵢⱼ(r) the pairs of two elements per Å and per atom, each counted from both of its atoms, ρ the atoms per Å³ and w an element's weight, G(r) = Σ wᵢ·wⱼ·ρᵢⱼ(r)/(⟨w⟩²·r) − 4πr·ρ. Here ρ = 1/13.455. For X-rays w is taken as the atomic number, and for neutrons it is the natural element's scattering length in pymatgen's table. At 300 K, in 1/Å²:

| r (Å) | X-rays | neutrons |
| --- | --- | --- |
| 1.20 | −1.12 | −1.12 |
| 1.30 | −1.21 | −1.21 |
| 1.40 | −1.15 | −1.13 |
| 1.50 | 3.32 | 3.92 |
| 1.60 | 0.60 | 0.86 |
| 1.70 | −1.58 | −1.58 |
| 1.80 | −1.48 | −1.48 |
| 1.90 | 4.88 | 1.86 |
| 2.00 | 3.16 | 1.24 |
| 2.10 | −1.35 | −1.09 |
| 2.20 | −1.57 | −1.34 |
| 2.30 | −1.89 | −1.68 |
| 2.40 | −1.41 | −0.28 |
| 2.50 | −0.35 | 2.39 |
| 2.60 | −1.05 | 0.44 |
| 2.70 | −0.91 | 0.31 |
| 2.80 | −1.50 | −0.22 |
| 2.90 | −2.09 | −1.24 |
| 3.00 | −2.17 | −1.38 |
| 3.10 | −1.69 | −0.97 |
| 3.20 | 2.61 | 0.55 |
| 3.30 | 6.76 | 1.26 |
| 3.40 | 0.55 | 0.06 |
| 3.50 | 0.78 | 0.25 |
| 3.60 | −0.34 | −0.38 |
| 3.70 | −1.77 | −1.27 |
| 3.80 | −2.20 | −1.33 |
| 3.90 | −2.19 | −0.98 |
| 4.00 | −1.66 | −0.62 |
| 4.10 | 0.39 | 0.46 |
| 4.20 | 2.56 | 0.85 |
| 4.30 | 1.29 | 0.25 |
| 4.40 | −0.37 | 0.03 |
| 4.50 | −0.95 | −0.12 |
| 4.60 | −0.72 | 0.02 |
| 4.70 | 0.33 | 0.49 |
| 4.80 | 4.87 | 1.25 |
| 4.90 | 5.39 | 1.42 |
| 5.00 | 0.51 | 0.67 |
| 5.10 | −0.24 | 1.03 |
| 5.20 | −0.34 | 1.11 |
| 5.30 | −1.21 | −0.18 |
| 5.40 | −1.76 | −1.17 |
| 5.50 | −1.89 | −1.33 |
| 5.60 | −1.03 | −0.70 |
| 5.70 | 0.17 | −0.14 |
| 5.80 | 0.73 | −0.11 |
| 5.90 | 0.97 | 0.10 |
| 6.00 | 0.01 | 0.35 |
| 6.10 | −0.09 | 0.45 |
| 6.20 | −0.93 | −0.35 |
| 6.30 | −1.33 | −0.88 |
| 6.40 | 0.11 | −0.29 |
| 6.50 | 1.36 | 0.30 |
| 6.60 | 0.31 | 0.04 |
| 6.70 | −1.51 | −0.62 |
| 6.80 | −1.97 | −0.85 |
| 6.90 | −1.71 | −0.70 |
| 7.00 | −1.36 | −0.45 |
| 7.10 | −1.34 | −0.31 |
| 7.20 | −0.94 | −0.03 |
| 7.30 | 0.38 | 0.52 |
| 7.40 | 1.67 | 1.09 |
| 7.50 | 1.84 | 1.13 |
| 7.60 | 1.71 | 0.60 |
| 7.70 | 1.07 | 0.14 |
| 7.80 | −0.99 | −0.26 |
| 7.90 | −1.36 | −0.43 |
| 8.00 | −0.87 | −0.44 |

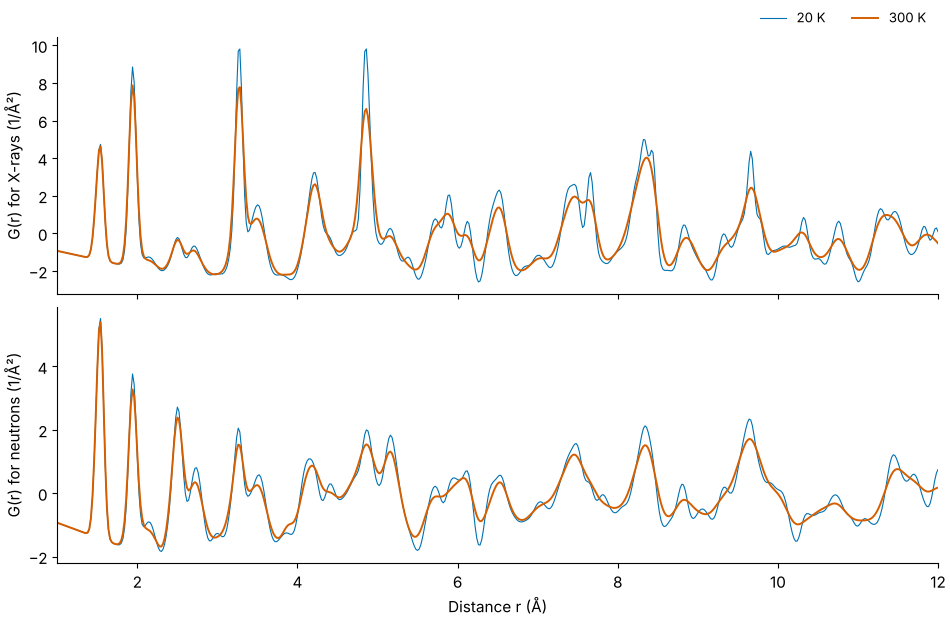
The reduced pair distribution function of S2 at 20 and 300 K, weighted for X-rays and for neutrons. The peaks' widths come from harmonic vibration alone, with no instrument's blur.

#### Kinetic energies and isotopes

An atom's kinetic energy K is half of its share of every mode's energy, and its mean force constant is its mass times its mean square angular frequency. K exceeds the classical 3kT/2 by an amount that, when hot, goes as the force constant over the mass, so among one element's sites the stiffest draws the heavy isotopes most. Modes too soft to count elsewhere are given their classical energy here. For a nominal isotope one unit heavier than the element's mean mass m, whether or not it has one, ln β = (K/kT − 3/2)/(m + 1), to first order in the mass. For the first site below at 300 K that is (62.554/25.852 − 1.5)/(16.00 + 1) = 54.10×10⁻³. Between two phases at equilibrium the difference of their 1000 ln β is the vibrational part of the fractionation, per thousand. In the heaviest elements the nucleus's size matters more.

| Element | Atoms | Nearest neighbour (Å) | K at 20 K (meV) | K at 300 K | K at 600 K | Force constant (N/m) | 1000 ln β at 300 K | At 600 K |
| --- | --- | --- | --- | --- | --- | --- | --- | --- |
| O | 1 | 1.543 | 50.496 | 62.554 | 91.634 | 386 | 54.10 | 16.02 |
| O | 1 | 1.478 | 49.671 | 63.346 | 92.691 | 426 | 55.91 | 17.22 |
| O | 1 | 1.539 | 48.741 | 61.561 | 90.985 | 367 | 51.84 | 15.28 |
| O | 1 | 1.547 | 50.660 | 62.696 | 91.708 | 388 | 54.43 | 16.10 |
| O | 1 | 1.477 | 49.617 | 63.399 | 92.755 | 429 | 56.03 | 17.29 |
| O | 1 | 1.524 | 50.771 | 62.967 | 91.931 | 395 | 55.04 | 16.36 |
| O | 1 | 1.538 | 48.513 | 61.471 | 90.945 | 366 | 51.64 | 15.23 |
| O | 1 | 1.551 | 50.928 | 62.745 | 91.684 | 386 | 54.54 | 16.07 |
| O | 1 | 1.551 | 50.275 | 62.530 | 91.603 | 385 | 54.05 | 15.98 |
| O | 1 | 1.523 | 50.726 | 62.957 | 91.931 | 395 | 55.02 | 16.36 |
| O | 1 | 1.554 | 50.369 | 62.333 | 91.412 | 378 | 53.60 | 15.76 |
| O | 1 | 1.552 | 50.486 | 62.438 | 91.489 | 381 | 53.84 | 15.85 |
| O | 1 | 1.555 | 50.554 | 62.293 | 91.352 | 376 | 53.51 | 15.70 |
| O | 1 | 1.479 | 49.924 | 63.453 | 92.738 | 427 | 56.15 | 17.27 |
| O | 1 | 1.523 | 50.751 | 62.997 | 91.961 | 396 | 55.11 | 16.39 |
| O | 1 | 1.550 | 50.430 | 62.252 | 91.349 | 376 | 53.41 | 15.69 |
| O | 1 | 1.478 | 49.792 | 63.474 | 92.783 | 429 | 56.20 | 17.33 |
| O | 1 | 1.538 | 48.434 | 61.435 | 90.924 | 366 | 51.56 | 15.21 |
| O | 1 | 1.524 | 50.804 | 63.029 | 91.978 | 397 | 55.18 | 16.41 |
| O | 1 | 1.549 | 50.208 | 62.195 | 91.345 | 377 | 53.29 | 15.69 |
| O | 1 | 1.549 | 50.712 | 62.313 | 91.371 | 377 | 53.55 | 15.72 |
| O | 1 | 1.539 | 48.661 | 61.535 | 90.974 | 367 | 51.78 | 15.27 |
| O | 1 | 1.543 | 51.351 | 63.128 | 91.996 | 396 | 55.41 | 16.43 |
| O | 1 | 1.545 | 51.159 | 63.023 | 91.921 | 394 | 55.17 | 16.34 |
| Mg | 1 | 1.922 | 32.114 | 48.423 | 82.677 | 202 | 14.74 | 3.91 |
| Mg | 1 | 1.925 | 32.052 | 48.366 | 82.643 | 201 | 14.66 | 3.89 |
| Mg | 1 | 1.929 | 31.912 | 48.295 | 82.605 | 199 | 14.55 | 3.86 |
| Mg | 1 | 1.928 | 32.063 | 48.393 | 82.660 | 201 | 14.70 | 3.90 |
| P | 1 | 1.523 | 62.061 | 72.713 | 98.333 | 1122 | 41.05 | 12.57 |
| P | 1 | 1.477 | 61.956 | 71.442 | 97.389 | 1068 | 39.52 | 12.00 |
| P | 1 | 1.478 | 61.770 | 71.275 | 97.268 | 1061 | 39.32 | 11.92 |
| P | 1 | 1.523 | 62.083 | 72.744 | 98.357 | 1123 | 41.09 | 12.58 |
| P | 1 | 1.478 | 61.837 | 71.327 | 97.303 | 1063 | 39.38 | 11.94 |
| P | 1 | 1.479 | 61.968 | 71.447 | 97.390 | 1068 | 39.52 | 12.00 |
| Sb | 1 | 1.934 | 23.482 | 45.218 | 81.010 | 686 | 2.03 | 0.54 |
| Sb | 1 | 1.937 | 23.362 | 45.135 | 80.962 | 676 | 2.00 | 0.54 |

### Limits

The motion is harmonic, so the peaks are symmetric. These values have no error bar of their own. No separate long-range electric term is added to the phonons, so the splitting of longitudinal from transverse optical modes is missing at Γ and rough near it.

## Carrier masses of Mg2SbP3O12 (S2)

The bands are VASP's, in r²SCAN, with a Hubbard U where the polymorph has one.

The values are those of state S2, which stands for the polymorph.

### The bands

The cell, in Å, is the one relaxed in r²SCAN+rVV10, with 36 atoms. Tensors below are in its Cartesian frame, directions in square brackets are the nearest short multiples of its vectors, within 8°, and k-points are fractions of its reciprocal vectors.

```
    4.8965     0.0000     0.0023
    0.0060     8.3304     0.0045
    0.0231     1.4633    11.8427
```

The density was found in r²SCAN without spin–orbit coupling, in VASP, with plane waves to 500 eV on a 5×3×3 mesh. rVV10, which serves the forces, is left out.

VASP printed these iterations, with the energy, its change and the residuals:

```
       N       E                     dE             d eps       ncg     rms          rms(c)
DAV:   1    -0.353346491284E+03   -0.35335E+03   -0.66763E+00 11924   0.175E+01    0.342E+00
DAV:   2    -0.353298681036E+03    0.47810E-01   -0.91133E-01 12164   0.752E+00    0.235E+00
DAV:   3    -0.353289301095E+03    0.93799E-02   -0.20437E-01 12580   0.377E+00    0.119E+00
DAV:   4    -0.353287384071E+03    0.19170E-02   -0.28223E-02 12276   0.140E+00    0.608E-01
DAV:   5    -0.353286518100E+03    0.86597E-03   -0.28591E-03 11476   0.498E-01    0.170E-01
DAV:   6    -0.353286227945E+03    0.29015E-03   -0.14907E-03 11636   0.357E-01    0.111E-01
DAV:   7    -0.353285873162E+03    0.35478E-03   -0.14486E-04  6764   0.238E-01    0.461E-02
DAV:   8    -0.353285843248E+03    0.29914E-04   -0.42830E-04  7820   0.147E-01    0.585E-02
DAV:   9    -0.353285855340E+03   -0.12092E-04   -0.65315E-05  5516   0.116E-01    0.260E-02
DAV:  10    -0.353285837518E+03    0.17822E-04   -0.45335E-05  5540   0.136E-01    0.184E-02
DAV:  11    -0.353285843482E+03   -0.59639E-05   -0.38587E-05  5124   0.101E-01
   1 F= -.35328584E+03 E0= -.35328584E+03  d E =-.220496E-24
```

Transport needs the bands' slopes within a few kT of each edge, which a uniform mesh smooths over where a valley is narrow. So the levels were found on an 8×6×4 mesh, and its spacing was then halved, up to three times, wherever a band bends sharply near an edge. That gave 123 distinct k-points, 100 of them on the uniform mesh. 14 valence and 2 conduction bands come within 1.2 eV of the edges, and BoltzTraP2 fitted each by a Fourier series that reaches 92 Å in real space. The density, the levels and the fit took 1791 s on 16 CPUs (Intel Xeon).

These are the levels in eV that VASP returned at those k-points, beginning with the nearest to either edge. V1 is the highest valence level and C1 the lowest conduction level.

| k | V3 | V2 | V1 | C1 | C2 |
| --- | --- | --- | --- | --- | --- |
| (0, 0, 0) | 0.6747 | 0.9023 | 1.0685 | 4.9809 | 5.4108 |
| (0, 0, 0.125) | 0.6786 | 0.9025 | 1.0684 | 4.9867 | 5.4109 |
| (0, 0, 0.25) | 0.6872 | 0.9030 | 1.0680 | 5.0006 | 5.4113 |
| (0, 0, 0.375) | 0.6949 | 0.9037 | 1.0678 | 5.0148 | 5.4118 |
| (0, 0, 0.5) | 0.6978 | 0.9040 | 1.0675 | 5.0207 | 5.4119 |
| (0, 0.083, 0) | 0.6747 | 0.9049 | 1.0657 | 4.9948 | 5.4098 |
| (0, 0.083, −0.125) | 0.6831 | 0.9046 | 1.0656 | 5.0015 | 5.4100 |
| (0, 0.083, 0.125) | 0.6787 | 0.9052 | 1.0655 | 4.9990 | 5.4099 |
| (0, 0.083, −0.25) | 0.6945 | 0.9048 | 1.0654 | 5.0153 | 5.4103 |
| (0, 0.083, 0.25) | 0.6907 | 0.9055 | 1.0653 | 5.0117 | 5.4102 |
| (0, 0.083, 0.375) | 0.7006 | 0.9057 | 1.0651 | 5.0257 | 5.4105 |
| (0.062, 0, 0) | 0.6765 | 0.8920 | 1.0594 | 5.0042 | 5.4103 |
| (0.062, 0, −0.125) | 0.6764 | 0.8933 | 1.0593 | 5.0095 | 5.4107 |
| (0.062, 0, 0.125) | 0.6830 | 0.8911 | 1.0592 | 5.0096 | 5.4102 |
| (0.062, 0, −0.25) | 0.6828 | 0.8945 | 1.0589 | 5.0225 | 5.4112 |
| (0.062, 0, 0.25) | 0.6914 | 0.8915 | 1.0587 | 5.0226 | 5.4104 |
| (0.062, 0, 0.375) | 0.6967 | 0.8929 | 1.0585 | 5.0358 | 5.4110 |
| (0, 0.167, 0) | 0.6758 | 0.9126 | 1.0575 | 5.0338 | 5.4058 |
| (0, 0.167, −0.25) | 0.7033 | 0.9112 | 1.0574 | 5.0530 | 5.4061 |
| (0, 0.167, 0.25) | 0.6994 | 0.9126 | 1.0572 | 5.0467 | 5.4060 |
| (0, 0.167, 0.5) | 0.7157 | 0.9114 | 1.0571 | 5.0662 | 5.4064 |
| (0.062, −0.083, 0) | 0.6750 | 0.8947 | 1.0567 | 5.0173 | 5.4086 |
| (0.062, 0.083, −0.125) | 0.6826 | 0.8952 | 1.0565 | 5.0235 | 5.4106 |
| (0.062, 0.083, 0) | 0.6785 | 0.8943 | 1.0564 | 5.0174 | 5.4102 |
| (0.062, 0.083, −0.25) | 0.6924 | 0.8956 | 1.0563 | 5.0364 | 5.4110 |
| (0.062, 0.083, 0.125) | 0.6848 | 0.8937 | 1.0562 | 5.0214 | 5.4099 |
| (0.062, −0.083, −0.25) | 0.6875 | 0.8973 | 1.0562 | 5.0331 | 5.4095 |
| (0.062, 0.083, 0.25) | 0.6958 | 0.8936 | 1.0560 | 5.0333 | 5.4101 |
| (0.062, 0.083, 0.375) | 0.7037 | 0.8943 | 1.0560 | 5.0464 | 5.4106 |
| (0.062, −0.083, 0.25) | 0.6970 | 0.8940 | 1.0560 | 5.0365 | 5.4090 |
| (0.125, 0, 0) | 0.6839 | 0.8643 | 1.0338 | 5.0675 | 5.4092 |
| (0.125, 0, −0.25) | 0.6792 | 0.8697 | 1.0335 | 5.0823 | 5.4105 |
| (0.125, 0, 0.25) | 0.6959 | 0.8638 | 1.0329 | 5.0823 | 5.4091 |
| (0.125, 0, 0.5) | 0.6931 | 0.8693 | 1.0326 | 5.0973 | 5.4103 |
| (0, 0.333, −0.25) | 0.7041 | 0.9402 | 1.0287 | 5.1691 | 5.3785 |
| (0, 0.333, 0) | 0.6833 | 0.9423 | 1.0282 | 5.1571 | 5.3787 |
| (0, 0.333, 0.5) | 0.7154 | 0.9401 | 1.0282 | 5.1734 | 5.3793 |
| (0, 0.333, 0.25) | 0.7025 | 0.9422 | 1.0277 | 5.1615 | 5.3795 |
| (0.125, −0.167, 0) | 0.6856 | 0.8756 | 1.0230 | 5.1105 | 5.4043 |
| (0.125, 0.167, 0.5) | 0.7193 | 0.8733 | 1.0227 | 5.1348 | 5.4089 |
| (0.125, 0.167, −0.25) | 0.7040 | 0.8748 | 1.0224 | 5.1244 | 5.4095 |
| (0.125, −0.167, −0.25) | 0.7022 | 0.8787 | 1.0224 | 5.1203 | 5.4054 |
| (0.125, 0.167, 0.25) | 0.7107 | 0.8722 | 1.0223 | 5.1206 | 5.4083 |
| (0.125, 0.167, 0) | 0.6900 | 0.8739 | 1.0220 | 5.1103 | 5.4089 |
| (0.125, −0.167, 0.25) | 0.7088 | 0.8747 | 1.0216 | 5.1247 | 5.4045 |
| (0.125, −0.167, 0.5) | 0.7172 | 0.8779 | 1.0209 | 5.1345 | 5.4057 |
| (0, 0.5, 0) | 0.6853 | 0.9739 | 0.9972 | 5.2528 | 5.3314 |
| (0, 0.5, 0.25) | 0.6927 | 0.9739 | 0.9966 | 5.2547 | 5.3338 |
| (0, 0.5, 0.5) | 0.7030 | 0.9740 | 0.9961 | 5.2568 | 5.3361 |
| (0.125, 0.333, 0.5) | 0.7194 | 0.9010 | 0.9939 | 5.2212 | 5.3913 |
| (0.125, 0.333, 0.25) | 0.7115 | 0.9026 | 0.9929 | 5.2128 | 5.3915 |
| (0.125, 0.333, −0.25) | 0.7042 | 0.9021 | 0.9927 | 5.2168 | 5.3912 |
| (0.125, −0.333, 0) | 0.6884 | 0.9055 | 0.9925 | 5.2094 | 5.3863 |
| (0.125, −0.333, −0.25) | 0.7072 | 0.9066 | 0.9917 | 5.2126 | 5.3876 |
| (0.125, 0.333, 0) | 0.6926 | 0.9036 | 0.9916 | 5.2084 | 5.3915 |
| (0.125, −0.333, 0.25) | 0.7115 | 0.9052 | 0.9915 | 5.2178 | 5.3869 |
| (0.125, −0.333, 0.5) | 0.7212 | 0.9062 | 0.9906 | 5.2209 | 5.3881 |
| (0.125, 0.5, 0.25) | 0.6978 | 0.9374 | 0.9600 | 5.2818 | 5.3606 |
| (0.125, 0.5, 0) | 0.6846 | 0.9371 | 0.9598 | 5.2801 | 5.3583 |
| (0.125, 0.5, 0.5) | 0.7041 | 0.9381 | 0.9593 | 5.2834 | 5.3620 |
| (0.125, 0.5, −0.25) | 0.6918 | 0.9378 | 0.9590 | 5.2816 | 5.3598 |
| (0.25, 0, −0.25) | 0.6880 | 0.8146 | 0.9551 | 5.2474 | 5.4129 |
| (0.25, 0, 0) | 0.7076 | 0.8045 | 0.9544 | 5.2414 | 5.4114 |
| (0.25, 0, 0.5) | 0.6843 | 0.8155 | 0.9539 | 5.2524 | 5.4126 |
| (0.25, 0, 0.25) | 0.7050 | 0.8058 | 0.9531 | 5.2465 | 5.4111 |
| (0.25, −0.167, −0.25) | 0.7123 | 0.8153 | 0.9439 | 5.2685 | 5.4123 |
| (0.25, 0.167, 0.5) | 0.7206 | 0.8096 | 0.9434 | 5.2713 | 5.4164 |
| (0.25, −0.167, 0) | 0.7136 | 0.8085 | 0.9434 | 5.2640 | 5.4109 |
| (0.25, 0.167, −0.25) | 0.7109 | 0.8099 | 0.9426 | 5.2672 | 5.4170 |
| (0.25, 0.167, 0.25) | 0.7226 | 0.8057 | 0.9423 | 5.2665 | 5.4156 |
| (0.25, −0.167, 0.5) | 0.7154 | 0.8167 | 0.9416 | 5.2726 | 5.4127 |
| (0.25, 0.167, 0) | 0.7114 | 0.8060 | 0.9413 | 5.2623 | 5.4162 |
| (0.25, −0.167, 0.25) | 0.7170 | 0.8102 | 0.9411 | 5.2682 | 5.4112 |
| (0.25, 0.333, 0.5) | 0.7253 | 0.8240 | 0.9133 | 5.3129 | 5.4176 |
| (0.25, 0.333, 0.25) | 0.7252 | 0.8239 | 0.9122 | 5.3106 | 5.4173 |
| (0.25, −0.333, −0.25) | 0.7205 | 0.8279 | 0.9119 | 5.3124 | 5.4131 |
| (0.25, −0.333, 0) | 0.7080 | 0.8276 | 0.9115 | 5.3106 | 5.4121 |
| (0.25, 0.333, −0.25) | 0.7149 | 0.8237 | 0.9105 | 5.3106 | 5.4180 |
| (0.25, −0.333, 0.5) | 0.7287 | 0.8297 | 0.9101 | 5.3141 | 5.4141 |
| (0.25, −0.333, 0.25) | 0.7205 | 0.8295 | 0.9098 | 5.3124 | 5.4132 |
| (0.25, 0.333, 0) | 0.7143 | 0.8233 | 0.9093 | 5.3083 | 5.4178 |
| (0.375, 0, 0.5) | 0.6803 | 0.8117 | 0.8843 | 5.3537 | 5.4329 |
| (0.375, 0, −0.25) | 0.6874 | 0.8121 | 0.8843 | 5.3545 | 5.4328 |
| (0.375, 0, 0) | 0.7038 | 0.8063 | 0.8835 | 5.3536 | 5.4322 |
| (0.375, 0, 0.25) | 0.6968 | 0.8065 | 0.8832 | 5.3528 | 5.4322 |
| (0.25, 0.5, 0.25) | 0.7019 | 0.8565 | 0.8789 | 5.3363 | 5.4135 |
| (0.25, 0.5, 0.5) | 0.7046 | 0.8583 | 0.8779 | 5.3370 | 5.4138 |
| (0.25, 0.5, 0) | 0.6932 | 0.8552 | 0.8768 | 5.3356 | 5.4128 |
| (0.25, 0.5, −0.25) | 0.6970 | 0.8573 | 0.8758 | 5.3363 | 5.4131 |
| (0.375, 0.167, 0.5) | 0.7018 | 0.7969 | 0.8725 | 5.3584 | 5.4382 |
| (0.375, −0.167, −0.25) | 0.7009 | 0.8018 | 0.8723 | 5.3613 | 5.4364 |
| (0.375, −0.167, 0) | 0.7149 | 0.7940 | 0.8720 | 5.3603 | 5.4358 |
| (0.375, 0.167, 0.25) | 0.7053 | 0.7962 | 0.8709 | 5.3582 | 5.4381 |
| (0.375, 0.167, −0.25) | 0.6979 | 0.7976 | 0.8709 | 5.3588 | 5.4383 |
| (0.375, −0.167, 0.5) | 0.6924 | 0.8032 | 0.8708 | 5.3603 | 5.4363 |
| (0.375, −0.167, 0.25) | 0.7066 | 0.7964 | 0.8705 | 5.3594 | 5.4357 |
| (0.375, 0.167, 0) | 0.7026 | 0.7964 | 0.8695 | 5.3585 | 5.4381 |
| (0.5, 0, 0.5) | 0.6622 | 0.8328 | 0.8494 | 5.3768 | 5.4490 |
| (0.5, 0, 0.25) | 0.6697 | 0.8350 | 0.8467 | 5.3774 | 5.4494 |
| (0.5, 0, 0) | 0.6793 | 0.8364 | 0.8445 | 5.3781 | 5.4497 |
| (0.375, −0.333, 0) | 0.7247 | 0.7715 | 0.8389 | 5.3713 | 5.4458 |
| (0.375, 0.333, 0.5) | 0.7282 | 0.7707 | 0.8387 | 5.3696 | 5.4467 |
| (0.375, −0.333, −0.25) | 0.7236 | 0.7751 | 0.8385 | 5.3718 | 5.4459 |
| (0.375, −0.333, 0.25) | 0.7250 | 0.7733 | 0.8379 | 5.3707 | 5.4453 |
| (0.375, −0.333, 0.5) | 0.7237 | 0.7770 | 0.8376 | 5.3712 | 5.4454 |
| (0.375, 0.333, 0.25) | 0.7275 | 0.7740 | 0.8375 | 5.3698 | 5.4471 |
| (0.375, 0.333, −0.25) | 0.7270 | 0.7685 | 0.8363 | 5.3697 | 5.4471 |
| (0.5, 0.167, 0.5) | 0.6710 | 0.8193 | 0.8358 | 5.3794 | 5.4522 |
| (0.375, 0.333, 0) | 0.7270 | 0.7714 | 0.8349 | 5.3699 | 5.4475 |
| (0.5, 0.167, −0.25) | 0.6799 | 0.8202 | 0.8336 | 5.3799 | 5.4525 |
| (0.5, 0.167, 0.25) | 0.6746 | 0.8220 | 0.8334 | 5.3801 | 5.4530 |
| (0.5, 0.167, 0) | 0.6857 | 0.8217 | 0.8321 | 5.3805 | 5.4532 |
| (0.375, 0.5, 0.25) | 0.7121 | 0.7800 | 0.8064 | 5.3758 | 5.4510 |
| (0.375, 0.5, 0) | 0.7152 | 0.7798 | 0.8033 | 5.3760 | 5.4516 |
| (0.375, 0.5, 0.5) | 0.7123 | 0.7839 | 0.8033 | 5.3758 | 5.4505 |
| (0.375, 0.5, −0.25) | 0.7134 | 0.7837 | 0.8003 | 5.3760 | 5.4512 |
| (0.5, 0.333, 0) | 0.7061 | 0.7835 | 0.8002 | 5.3857 | 5.4599 |
| (0.5, 0.333, −0.25) | 0.7045 | 0.7824 | 0.7994 | 5.3851 | 5.4588 |
| (0.5, 0.333, 0.5) | 0.6974 | 0.7830 | 0.7993 | 5.3846 | 5.4583 |
| (0.5, 0.333, 0.25) | 0.6971 | 0.7855 | 0.7991 | 5.3853 | 5.4594 |
| (0.5, 0.5, 0) | 0.7232 | 0.7477 | 0.7724 | 5.3884 | 5.4631 |
| (0.5, 0.5, 0.25) | 0.7247 | 0.7483 | 0.7685 | 5.3878 | 5.4621 |
| (0.5, 0.5, 0.5) | 0.7249 | 0.7489 | 0.7645 | 5.3872 | 5.4611 |

BoltzTraP2 returned 1.0685 eV for the valence band's top and 4.9809 eV for the conduction band's bottom. Their difference is a gap of 3.912 eV, against 3.893 eV in the run that relaxed the cell, which had rVV10 and other settings. A semilocal gap is too narrow, and a hybrid functional widens it by mixing in exact exchange. In separate runs in our DFT code, the dielectric-dependent hybrid of r²SCAN made this state's gap 3.264 eV wider than r²SCAN did, so for transport the two sides were moved that much further apart. That matters only for carriers that heat excites across it, and leaves the masses as they are.

A series can swing between its points, so 20 further k-points beside the edges were calculated and kept out of the fit:

| k | V1 calculated | V1 fitted | C1 calculated | C1 fitted |
| --- | --- | --- | --- | --- |
| (−0.004, 0.007, 0.018) | 1.0684 | 1.0684 | 4.9812 | 4.9812 |
| (0.02, −0.019, 0.013) | 1.0675 | 1.0675 | 4.9841 | 4.9841 |
| (0.012, 0.047, −0.048) | 1.0672 | 1.0673 | 4.9874 | 4.9874 |
| (0.051, −0.038, −0.088) | 1.0618 | 1.0618 | 5.0018 | 5.0017 |
| (−0.004, 0.007, 0.268) | 1.0679 | 1.0679 | 5.0028 | 5.0028 |
| (0.02, −0.019, 0.263) | 1.0669 | 1.0669 | 5.0055 | 5.0055 |
| (0.012, 0.047, 0.202) | 1.0669 | 1.0669 | 4.9989 | 4.9989 |
| (0.051, −0.038, 0.162) | 1.0615 | 1.0615 | 5.0089 | 5.0089 |
| (−0.004, 0.007, −0.482) | 1.0675 | 1.0675 | 5.0207 | 5.0208 |
| (0.02, −0.019, −0.487) | 1.0665 | 1.0664 | 5.0232 | 5.0233 |
| (0.012, 0.047, 0.452) | 1.0664 | 1.0664 | 5.0241 | 5.0242 |
| (0.051, −0.038, 0.412) | 1.0608 | 1.0607 | 5.0345 | 5.0346 |
| (−0.004, 0.174, 0.018) | 1.0565 | 1.0566 | 5.0379 | 5.0378 |
| (0.02, 0.148, 0.013) | 1.0588 | 1.0587 | 5.0250 | 5.0251 |
| (0.012, 0.214, −0.048) | 1.0505 | 1.0511 | 5.0670 | 5.0659 |
| (0.051, 0.129, −0.088) | 1.0556 | 1.0557 | 5.0316 | 5.0315 |
| (−0.004, 0.174, 0.268) | 1.0563 | 1.0563 | 5.0525 | 5.0524 |
| (0.02, 0.148, 0.263) | 1.0586 | 1.0585 | 5.0405 | 5.0405 |
| (0.012, 0.214, 0.202) | 1.0501 | 1.0508 | 5.0718 | 5.0707 |
| (0.051, 0.129, 0.162) | 1.0553 | 1.0554 | 5.0338 | 5.0338 |

Over all the bands, weighted by how near each level is to its edge, the root mean square miss is 0.3 meV. The series doesn't overshoot the calculated edges.

### Valleys and band edges

A valley is a minimum of a band's distance from the gap. Minima with a barrier of under 15 meV between them count as one valley, which is placed at a point of symmetry if it holds one, and its depth is that of its lowest point. These lie within 0.3 eV of their edge. Copies are those that symmetry makes, less any that are joined in that way, and more copies or bands hold more carriers at the same energy.

| Carriers | k | Depth (eV) | Copies | Bands |
| --- | --- | --- | --- | --- |
| holes | (0, 0, 0) | 0.000 | 1 | 1 |
| holes | (0, 0.5, 0.5) | 0.094 | 1 | 1 |
| holes | (0.5, 0, 0) | 0.232 | 1 | 1 |
| electrons | (0, 0, 0) | 0.000 | 1 | 1 |

The highest valence band is 0.30 eV wide among the calculated points, and the lowest conduction band 0.41 eV.

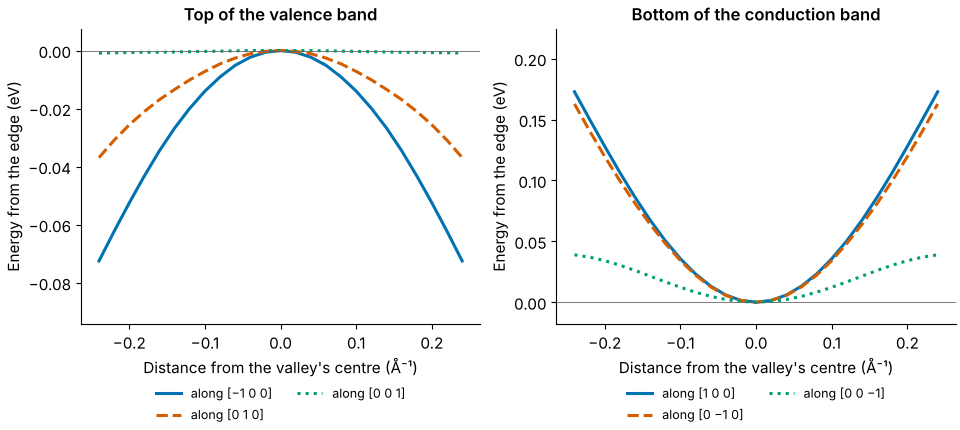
The interpolated bands of Mg2SbP3O12 (S2) near each edge, in r²SCAN, along the three principal axes of that side's conductivity. Thick lines are the band at the edge, and thin ones any of the next three that come into view. The two panels have their own scales.

The band at the holes' edge, in eV from that edge, through k = (0, 0, 0):

| Distance (Å⁻¹) | Along [−1 0 0] | Along [0 1 0] | Along [0 0 1] |
| --- | --- | --- | --- |
| −0.24 | −0.0725 | −0.0369 | −0.0009 |
| −0.22 | −0.0623 | −0.0309 | −0.0008 |
| −0.20 | −0.0525 | −0.0256 | −0.0007 |
| −0.18 | −0.0432 | −0.0210 | −0.0006 |
| −0.16 | −0.0345 | −0.0169 | −0.0006 |
| −0.14 | −0.0267 | −0.0134 | −0.0005 |
| −0.12 | −0.0199 | −0.0101 | −0.0004 |
| −0.10 | −0.0140 | −0.0072 | −0.0003 |
| −0.08 | −0.0091 | −0.0046 | −0.0002 |
| −0.06 | −0.0051 | −0.0026 | −0.0001 |
| −0.04 | −0.0023 | −0.0011 | 0.0000 |
| −0.02 | −0.0006 | −0.0003 | 0.0000 |
| 0.00 | 0.0000 | 0.0000 | 0.0000 |
| 0.02 | −0.0006 | −0.0003 | 0.0000 |
| 0.04 | −0.0023 | −0.0011 | 0.0000 |
| 0.06 | −0.0051 | −0.0026 | −0.0001 |
| 0.08 | −0.0091 | −0.0046 | −0.0002 |
| 0.10 | −0.0140 | −0.0072 | −0.0003 |
| 0.12 | −0.0199 | −0.0101 | −0.0004 |
| 0.14 | −0.0267 | −0.0134 | −0.0005 |
| 0.16 | −0.0345 | −0.0169 | −0.0006 |
| 0.18 | −0.0432 | −0.0210 | −0.0006 |
| 0.20 | −0.0525 | −0.0256 | −0.0007 |
| 0.22 | −0.0623 | −0.0309 | −0.0008 |
| 0.24 | −0.0725 | −0.0369 | −0.0009 |

Its rise is its mean move away from the gap at ±0.04 Å⁻¹, and a parabola has m/mₑ = 3.81 eV Å² × k² over that rise. These masses are the fitted series' at this one point, and the next section's average over all the warm carriers.

| Along | Rise (meV) | Mass (mₑ) |
| --- | --- | --- |
| [−1 0 0] | 2.30 | 2.7 |
| [0 1 0] | 1.10 | 5.5 |
| [0 0 1] | 0.00 | flat |

The band at the electrons' edge, in eV from that edge, through k = (0, 0, 0):

| Distance (Å⁻¹) | Along [1 0 0] | Along [0 −1 0] | Along [0 0 −1] |
| --- | --- | --- | --- |
| −0.24 | 0.1728 | 0.1628 | 0.0389 |
| −0.22 | 0.1502 | 0.1407 | 0.0370 |
| −0.20 | 0.1280 | 0.1196 | 0.0341 |
| −0.18 | 0.1065 | 0.0997 | 0.0304 |
| −0.16 | 0.0862 | 0.0811 | 0.0261 |
| −0.14 | 0.0674 | 0.0640 | 0.0214 |
| −0.12 | 0.0505 | 0.0483 | 0.0167 |
| −0.10 | 0.0357 | 0.0342 | 0.0123 |
| −0.08 | 0.0232 | 0.0222 | 0.0082 |
| −0.06 | 0.0132 | 0.0126 | 0.0048 |
| −0.04 | 0.0059 | 0.0056 | 0.0022 |
| −0.02 | 0.0015 | 0.0014 | 0.0006 |
| 0.00 | 0.0000 | 0.0000 | 0.0000 |
| 0.02 | 0.0015 | 0.0014 | 0.0006 |
| 0.04 | 0.0059 | 0.0056 | 0.0022 |
| 0.06 | 0.0132 | 0.0126 | 0.0048 |
| 0.08 | 0.0232 | 0.0222 | 0.0082 |
| 0.10 | 0.0357 | 0.0342 | 0.0123 |
| 0.12 | 0.0505 | 0.0483 | 0.0167 |
| 0.14 | 0.0674 | 0.0640 | 0.0214 |
| 0.16 | 0.0862 | 0.0811 | 0.0261 |
| 0.18 | 0.1065 | 0.0997 | 0.0304 |
| 0.20 | 0.1280 | 0.1196 | 0.0341 |
| 0.22 | 0.1502 | 0.1407 | 0.0370 |
| 0.24 | 0.1728 | 0.1628 | 0.0389 |

Its rises and masses are found in the same way.

| Along | Rise (meV) | Mass (mₑ) |
| --- | --- | --- |
| [1 0 0] | 5.90 | 1.0 |
| [0 −1 0] | 5.60 | 1.1 |
| [0 0 −1] | 2.20 | 2.8 |

### Effective masses

The mass that counts for conduction averages over every valley and band that the carriers occupy. With one time τ between collisions, σ = ne²τ/m, so the calculated σ/τ and n give the tensor 1/m without any knowledge of τ.

For holes at 300 K, BoltzTraP2 returned these densities and conductivities, with σ/τ in 10¹⁶ S/(m s):

| Fermi level into the band (eV) | Holes per cm³ | xx | xy | xz | yy | yz | zz |
| --- | --- | --- | --- | --- | --- | --- | --- |
| −0.270 | 1.08×10¹⁶ | 0.0100 | 0.0000 | 0.0000 | 0.0043 | 0.0000 | 0.0000 |
| −0.250 | 2.35×10¹⁶ | 0.0218 | −0.0001 | 0.0000 | 0.0094 | 0.0000 | 0.0000 |
| −0.230 | 5.09×10¹⁶ | 0.0472 | −0.0002 | 0.0000 | 0.0203 | 0.0000 | 0.0000 |
| −0.210 | 1.10×10¹⁷ | 0.1023 | −0.0004 | 0.0001 | 0.0441 | 0.0000 | 0.0000 |
| −0.190 | 2.39×10¹⁷ | 0.2217 | −0.0008 | 0.0001 | 0.0956 | 0.0001 | 0.0001 |
| −0.170 | 5.18×10¹⁷ | 0.4804 | −0.0018 | 0.0003 | 0.2071 | 0.0002 | 0.0002 |
| −0.150 | 1.12×10¹⁸ | 1.0406 | −0.0039 | 0.0006 | 0.4484 | 0.0003 | 0.0005 |
| −0.130 | 2.43×10¹⁸ | 2.2515 | −0.0085 | 0.0014 | 0.9702 | 0.0007 | 0.0010 |
| −0.110 | 5.25×10¹⁸ | 4.8617 | −0.0183 | 0.0030 | 2.0943 | 0.0016 | 0.0021 |
| −0.090 | 1.13×10¹⁹ | 10.4511 | −0.0393 | 0.0064 | 4.4997 | 0.0035 | 0.0046 |
| −0.070 | 2.41×10¹⁹ | 22.2581 | −0.0835 | 0.0136 | 9.5721 | 0.0074 | 0.0097 |
| −0.050 | 5.04×10¹⁹ | 46.5118 | −0.1735 | 0.0285 | 19.9528 | 0.0153 | 0.0200 |

Between those rows, the 1.0×10¹⁷ holes per cm³ of a net doping of 10¹⁷ have this σ/τ, in the same unit:

```
    0.092706    -0.000350     0.000057
   -0.000350     0.039955     0.000031
    0.000057     0.000031     0.000041
```

Dividing by ne²/mₑ = 0.2818, also in that unit, gives 1/m in 1/mₑ:

```
    0.32898    -0.00124     0.00020
   -0.00124     0.14179     0.00011
    0.00020     0.00011     0.00014
```

Its principal masses are 3.0 along [1 0 0], 7.1 along [0 1 0] and over 30 along [0 0 1]. The conductivity mass of grains side by side is their harmonic mean, 6.37 mₑ. The Fermi level lies 0.213 eV from the edge, inside the gap, where one parabolic band of free electrons would hold 6.74×10¹⁵ per cm³. The density-of-states mass is therefore (1.00×10¹⁷/6.74×10¹⁵)^(2/3) = 6.04 mₑ.

With four different tenths of the k-points left out of the fit, though never the two at the edges, the conductivity mass is 6.354, 6.397, 6.334 and 6.363. Its largest change, 0.037 mₑ, is taken as the error from the sampling.

For electrons at 300 K, BoltzTraP2 returned these densities and conductivities, with σ/τ in 10¹⁶ S/(m s):

| Fermi level into the band (eV) | Electrons per cm³ | xx | xy | xz | yy | yz | zz |
| --- | --- | --- | --- | --- | --- | --- | --- |
| −0.220 | 1.15×10¹⁶ | 0.0269 | 0.0000 | 0.0000 | 0.0251 | 0.0000 | 0.0036 |
| −0.200 | 2.50×10¹⁶ | 0.0582 | 0.0001 | 0.0001 | 0.0544 | 0.0000 | 0.0078 |
| −0.180 | 5.41×10¹⁶ | 0.1262 | 0.0002 | 0.0002 | 0.1178 | 0.0000 | 0.0169 |
| −0.160 | 1.17×10¹⁷ | 0.2734 | 0.0004 | 0.0004 | 0.2553 | 0.0000 | 0.0365 |
| −0.140 | 2.54×10¹⁷ | 0.5922 | 0.0008 | 0.0008 | 0.5528 | 0.0001 | 0.0790 |
| −0.120 | 5.49×10¹⁷ | 1.2813 | 0.0017 | 0.0017 | 1.1962 | 0.0001 | 0.1708 |
| −0.100 | 1.19×10¹⁸ | 2.7667 | 0.0036 | 0.0036 | 2.5826 | 0.0002 | 0.3678 |
| −0.080 | 2.55×10¹⁸ | 5.9475 | 0.0077 | 0.0078 | 5.5511 | 0.0005 | 0.7860 |
| −0.060 | 5.44×10¹⁸ | 12.6675 | 0.0164 | 0.0165 | 11.8203 | 0.0012 | 1.6532 |
| −0.040 | 1.14×10¹⁹ | 26.4848 | 0.0341 | 0.0339 | 24.7004 | 0.0026 | 3.3685 |
| −0.020 | 2.32×10¹⁹ | 53.4959 | 0.0682 | 0.0663 | 49.8402 | 0.0058 | 6.4691 |
| 0.000 | 4.47×10¹⁹ | 102.0920 | 0.1275 | 0.1198 | 94.9401 | 0.0129 | 11.2710 |
| +0.020 | 8.00×10¹⁹ | 180.0180 | 0.2145 | 0.1938 | 166.9240 | 0.0280 | 17.1709 |

Between those rows, the 1.0×10¹⁷ electrons per cm³ of a net doping of 10¹⁷ have this σ/τ, in the same unit:

```
    0.2333     0.0003     0.0003
    0.0003     0.2178     0.0000
    0.0003     0.0000     0.0312
```

Dividing by ne²/mₑ = 0.2818, also in that unit, gives 1/m in 1/mₑ:

```
    0.828     0.001     0.001
    0.001     0.773     0.000
    0.001     0.000     0.111
```

Its principal masses are 1.2 along [1 0 0], 1.3 along [0 1 0] and 9.0 along [0 0 1]. The conductivity mass of grains side by side is their harmonic mean, 1.75 mₑ. The Fermi level lies 0.164 eV from the edge, inside the gap, where one parabolic band of free electrons would hold 4.39×10¹⁶ per cm³. The density-of-states mass is therefore (1.00×10¹⁷/4.39×10¹⁶)^(2/3) = 1.73 mₑ.

With four different tenths of the k-points left out of the fit, though never the two at the edges, the conductivity mass is 1.756, 1.752, 1.761 and 1.753. Its largest change, 0.0083 mₑ, is taken as the error from the sampling. BoltzTraP2's four fits and sums, for both carriers, took 19 s on 4 CPUs (Intel Xeon @ 2.80GHz).

Hotter carriers reach further from the edge, where a band is no longer a parabola and other valleys begin:

| Carriers | T (K) | Lightest | Middle | Heaviest | Conductivity mass | Density-of-states mass |
| --- | --- | --- | --- | --- | --- | --- |
| holes | 300 | 3.04 | 7.05 | over 30 | 6.37 | 6.04 |
| holes | 600 | 3.86 | 10.0 | over 30 | 8.35 | 5.23 |
| holes | 900 | 5.24 | 13.9 | over 30 | 11.4 | 5.01 |
| electrons | 300 | 1.21 | 1.29 | 9.04 | 1.75 | 1.73 |
| electrons | 600 | 1.46 | 1.60 | 21.3 | 2.21 | 1.78 |
| electrons | 900 | 1.92 | 2.20 | over 30 | 3.00 | 1.85 |

### The undoped crystal

A band holds carriers as N = 2(m kT/2πħ²)^(3/2) levels at its edge would, with m the density-of-states mass above. Heat then excites nᵢ = √(N_c N_v) exp(−E_g/2kT) of each kind. The gap is 3.912 + 3.264 = 7.176 eV, with the correction from the dielectric-dependent hybrid of r²SCAN, and is kept at its value for atoms at rest. Hybrids differ in how much exact exchange they mix in, and so in the gap. In the calculation of this polymorph's optics, HSE06 widens it by 5.086 − 3.894 = 1.192 eV. That would multiply nᵢ at 300 K by exp((3.264 − 1.192) eV/2kT), which is about 2.5×10¹⁷, and shows how uncertain nᵢ is.

| T (K) | N_c (per cm³) | N_v (per cm³) | E_g/2kT | nᵢ (per cm³) | Fermi level above the valence top (eV) |
| --- | --- | --- | --- | --- | --- |
| 300 | 5.72×10¹⁹ | 3.72×10²⁰ | 138.80 | 7.67×10⁻⁴¹ | 3.612 |
| 600 | 1.68×10²⁰ | 8.48×10²⁰ | 69.40 | 2.74×10⁻¹⁰ | 3.630 |
| 900 | 3.28×10²⁰ | 1.46×10²¹ | 46.27 | 5.59 | 3.646 |

### The Hall effect

With one kind of carrier alone, a Hall measurement gives n/r in place of the carriers' density n. With one time between collisions, the factor r is 1 for a single parabolic band, and departs from it where bands are warped or where light and heavy carriers conduct together. The sums were taken on a mesh of 99×63×45. For each carrier, S is the sum of v²(−∂f/∂E) along an axis, in 1/mₑ, and A is that of the slopes times the band's curvature in the plane of two axes, in 1/mₑ². For a field along axis 3, r₃ = A₁₂/(S₁S₂), and likewise for the others. None is given where the carriers would have to move along an axis with a mass over 3, since they would hop. A time that changes with energy would raise r. The fit and these sums took 17 s on 16 CPUs (Intel Xeon).

For electrons, axes 1, 2 and 3 lie along [1 0 0], [0 −1 0] and [0 0 −1].

| T (K) | Per cm³ | S₁ | S₂ | S₃ | A₂₃ | A₁₃ | A₁₂ | r₃ |
| --- | --- | --- | --- | --- | --- | --- | --- | --- |
| 300 | 10¹⁷ | 0.8278 | 0.7728 | 0.1106 | 0.09402 | 0.09969 | 0.6475 | 1.01 |
| 300 | 10¹⁹ | 0.8239 | 0.7686 | 0.1054 | 0.08939 | 0.09485 | 0.6411 | 1.01 |
| 300 | 10²⁰ | 0.7917 | 0.7330 | 0.06966 | 0.05761 | 0.06155 | 0.5882 | 1.01 |
| 600 | 10¹⁷ | 0.6854 | 0.6236 | 0.04684 | 0.03873 | 0.04120 | 0.4657 | 1.09 |
| 600 | 10¹⁹ | 0.6826 | 0.6206 | 0.04559 | 0.03764 | 0.04005 | 0.4620 | 1.09 |
| 600 | 10²⁰ | 0.6566 | 0.5935 | 0.03581 | 0.02922 | 0.03113 | 0.4299 | 1.10 |
| 900 | 10¹⁷ | 0.5204 | 0.4556 | 0.02407 | 0.01957 | 0.02083 | 0.3148 | 1.33 |
| 900 | 10¹⁹ | 0.5180 | 0.4532 | 0.02363 | 0.01920 | 0.02043 | 0.3125 | 1.33 |
| 900 | 10²⁰ | 0.4966 | 0.4313 | 0.02004 | 0.01617 | 0.01720 | 0.2917 | 1.36 |

### Limits

A mass's error bar is its largest change when a tenth of the k-points is left out of the fit. That covers the sampling alone, and not the functional or the model. Along [0 0 1] the electrons' mass is over 3, so their motion that way would be by hopping, and band transport's values along it aren't to be believed. No Boltzmann mobility is given for holes. The holes' conductivity mass is over 3 electron masses, so they would go only about an atomic spacing between collisions, and band transport doesn't describe them. No Boltzmann mobility is given for electrons. It would need the static permittivity and the elastic constants of this cell from DFT. Whether the crystal can be doped is a question for its defects.

